# Simulated properties of Mn3VSb3O13, polymorph F1

The nominal charges in Mn3VSb3O13 are Mn +2, V +5, Sb +5 and O -2. A structure search gave the polymorphs and their orderings their names. “The learned potential” is the interatomic potential of that search. Our DFT code, like VASP, is a plane-wave DFT code. r²SCAN+EpsX is a hybrid whose share of exact exchange is set by the crystal's calculated ε∞. These logs supplement a report on the compound, whose other calculations supply the inputs that aren't derived here.

F1-1, one ordering of polymorph F1, as relaxed in r²SCAN+rVV10 with no U, in fractional coordinates:
P-1; a 5.287, b 9.595, c 9.722, α 108.0, β 93.3, γ 96.7
Mn 2i 0.634 0.617 0.644
Mn 2i 0.814 0.180 0.312
Mn 2i 0.807 0.197 0.819
V 2i 0.921 0.528 0.376
Sb 2i 0.272 0.097 0.534
Sb 2i 0.724 0.904 0.965
Sb 2i 0.660 0.608 0.133
O 2i 0.002 0.636 0.729
O 2i 0.585 0.506 0.278
O 2i 0.542 0.783 0.778
O 2i 0.042 0.946 0.871
O 2i 0.164 0.264 0.473
O 2i 0.962 0.047 0.634
O 2i 0.410 0.919 0.570
O 2i 0.733 0.441 0.507
O 2i 0.585 0.078 0.925
O 2i 0.992 0.641 0.248
O 2i 0.545 0.783 0.279
O 2i 0.165 0.254 0.965
O 2i 0.680 0.418 0.974
Mn has 5 or 6 O at 1.86–2.38 Å (uncounted ones from 2.27); V has 5 O at 1.70–2.04 Å, not counting any longer bonds; Sb has 6 O at 1.95–2.05 Å; V–V contacts of 2.74 Å.
By those neighbours, the Mn polyhedra share corners and edges with one another and form isolated groups and chains; the V polyhedra share edges with one another and form isolated groups; the Sb polyhedra share corners and edges with one another and form a three-dimensional network. All the bonds between cations and anions together form a three-dimensional network.

A calculation below may use another cell or other axes, or relax the structure again.

## Magnetism of Mn3VSb3O13, polymorph F1

These runs look for the magnetic ground state. They fix a Hubbard U, try several fillings of the open shells, and go on to compare spin orders where there are any to compare.

Starting structure, polymorph F1 (state F1-1), as r²SCAN+rVV10 relaxed it
atoms  volume (Å³ an atom)
40     11.588

Our DFT code, linear response in r²SCAN+U, polymorph F1, in a first state, with U in = Mn 4.0 eV, V 4.0 eV, cell repeated 2×1×1
Crystal: 80 atoms, lattice volume = 927.022 Å³
V (atom 26 and its equivalents): n₀ = 3.1415, χ₀ = -0.4023 eV⁻¹, χ = -0.1291 eV⁻¹, U = 5.256 eV
Mn (atom 28 and its equivalents): n₀ = 4.9833, χ₀ = -0.1793 eV⁻¹, χ = -0.0912 eV⁻¹, U = 5.377 eV
Mn (atom 29 and its equivalents): n₀ = 5.1684, χ₀ = -0.0552 eV⁻¹, χ = -0.0439 eV⁻¹, U = 4.611 eV
Mn (atom 32 and its equivalents): n₀ = 5.1681, χ₀ = -0.0468 eV⁻¹, χ = -0.0390 eV⁻¹, U = 4.275 eV

Our DFT code, linear response in r²SCAN+U, polymorph F1, in the lowest state of the search below, with U in = Mn 4.75 eV, V 5.26 eV, cell repeated 2×1×1
Crystal: 80 atoms, lattice volume = 927.022 Å³
V (atom 26 and its equivalents): n₀ = 3.0979, χ₀ = -0.3860 eV⁻¹, χ = -0.1277 eV⁻¹, U = 5.237 eV
Mn (atom 28 and its equivalents): n₀ = 4.9707, χ₀ = -0.1710 eV⁻¹, χ = -0.0890 eV⁻¹, U = 5.385 eV
Mn (atom 29 and its equivalents): n₀ = 5.1615, χ₀ = -0.0490 eV⁻¹, χ = -0.0402 eV⁻¹, U = 4.407 eV
Mn (atom 32 and its equivalents): n₀ = 5.1608, χ₀ = -0.0419 eV⁻¹, χ = -0.0358 eV⁻¹, U = 4.050 eV

U by element, polymorph F1. The U used comes from the state before the last search, as the mean over that element's sites, and the last column is how far it moves when recalculated in that search's lowest state
element  U used (eV)  from             change (eV)
Mn       4.75         linear response  -0.14
V        5.26         linear response  -0.02

Occupation-matrix control in r²SCAN+U, polymorph F1, V with 1 electrons: 5 of 5 starts converged (the shell has 5 high-spin fillings), and the lowest 5 are listed
start            above lowest (eV an ion)  gap (eV)  moments (μB)
↑ xy, ↓ none     0.0000                    1.30      V +0.88,+0.88 Mn |m| 3.42 to 4.19
↑ xz, ↓ none     0.0000                    1.30      V +0.88,+0.88 Mn |m| 3.42 to 4.19
↑ z2, ↓ none     0.0001                    1.30      V +0.88,+0.88 Mn |m| 3.42 to 4.19
↑ x2-y2, ↓ none  0.0001                    1.31      V +0.88,+0.88 Mn |m| 3.42 to 4.19
↑ yz, ↓ none     0.6338                    1.07      V +0.87,+0.87 Mn |m| 3.41 to 4.19

Occupation-matrix control in r²SCAN+U, polymorph F1, Mn with 4 electrons on two of the cell's six Mn ions, over which the whole cell's energy is shared, while the others start as they last ended: 9 of 9 starts converged (the shell has 5 high-spin fillings), and the lowest 9 are listed
start                     above lowest (eV an ion)  gap (eV)  moments (μB)
↑ z2 xz yz xy, ↓ none     0.0000                    1.30      V +0.88,+0.88 Mn |m| 3.42 to 4.19
↑ xz yz x2-y2 xy, ↓ none  0.0000                    1.30      V +0.88,+0.88 Mn |m| 3.42 to 4.19
↑ z2 yz x2-y2 xy, ↓ none  0.0000                    1.30      V +0.88,+0.88 Mn |m| 3.42 to 4.19
↑ z2 xz x2-y2 xy, ↓ none  0.0000                    1.30      V +0.88,+0.88 Mn |m| 3.42 to 4.19
↑ z2 xz yz x2-y2, ↓ none  0.0000                    1.31      V +0.88,+0.88 Mn |m| 3.42 to 4.19
↑ xz yz xy, ↓ yz          1.6552                    1.51      O |m| 0.00 to 0.12 V +0.85,+0.85 Mn |m| 1.74 to 4.20
↑ xz yz xy, ↓ xy          1.9735                    1.21      O |m| 0.01 to 0.10 V +0.85,+0.85 Mn |m| 1.76 to 4.20
↑ xz xy, ↓ xz xy          4.0040                    1.14      V +0.84,+0.84 Mn |m| 0.07 to 4.20
↑ yz xy, ↓ yz xy          4.3711                    1.02      V +0.84,+0.84 Mn |m| 0.04 to 4.19

Occupation-matrix control in r²SCAN+U, polymorph F1, Mn with 5 electrons on four of the cell's six Mn ions, over which the whole cell's energy is shared, while the others start as they last ended: 5 of 5 starts converged (the shell has 1 high-spin filling), and the lowest 5 are listed
start                        above lowest (eV an ion)  gap (eV)  moments (μB)
↑ z2 xz yz x2-y2 xy, ↓ none  0.0000                    1.30      V +0.88,+0.88 Mn |m| 3.42 to 4.19
↑ xz yz x2-y2 xy, ↓ xy       2.0039                    1.14      V +0.85,+0.85 Mn |m| 2.50 to 3.41
↑ xz yz x2-y2 xy, ↓ xz       2.3655                    0.89      V +0.84,+0.84 Mn |m| 2.53 to 3.41
↑ xz yz xy, ↓ xz xy          2.4426                    1.66      V +0.84,+0.84 Mn |m| 0.84 to 3.39
↑ xz yz xy, ↓ xz yz          2.4468                    1.67      V +0.84,+0.84 Mn |m| 0.84 to 3.39

U-ramping in r²SCAN+U, polymorph F1
share of U  E (eV)        gap (eV)
0           -83041.57904  0.285
0.1         -83039.92807  0.446
0.2         -83038.31837  0.595
0.4         -83035.20228  0.844
0.6         -83032.20494  1.04
0.8         -83029.31238  1.193
1           -83026.51595  1.306

The routes to the ground state at that U, polymorph F1. Each is named for its start, which the run is free to leave. The fillings tried have the nominal charge's count of electrons, or one within an electron of it. Where none of them beat the state that the search began with, an element's lowest filling is that state's
route                          E (eV)        gap (eV)  moments (μB)
lowest of all                  -83026.51597  1.304     V +0.88,+0.88 Mn +3.42,+4.15,+3.42,+4.15,+4.19,+4.19
each element's lowest filling  -83026.51596  1.303     V +0.88,+0.88 Mn +3.42,+4.15,+3.42,+4.15,+4.19,+4.19
Our code's search              -83026.51597  1.304     V +0.88,+0.88 Mn +3.42,+4.15,+3.42,+4.15,+4.19,+4.19
U-ramping                      -83026.51595  1.306     V +0.88,+0.88 Mn +3.42,+4.15,+3.42,+4.15,+4.19,+4.19

The state that goes on, after relaxation of the cell and atoms in r²SCAN+U+D4, polymorph F1
state      atoms  volume (Å³ an atom)  space group  E (eV)        gap (eV)  moments (μB)
filling 1  40     11.871               P-1          -83031.62151  1.436     O |m| 0.01 to 0.14 V +0.90,+0.90 Mn +3.49,+4.25,+3.49,+4.25,+4.25,+4.25

The primitive cell to which the supercells and wavevectors below refer, and its spins, polymorph F1
a =   5.2561   0.0048  -0.0067  (Å; length 5.256)
b =  -0.9387   9.6084  -0.0123  (Å; length 9.654)
c =  -0.7263  -3.4690   9.4075  (Å; length 10.053)
element  fractional position   moment (μB)
V        0.9139 0.5409 0.3616  +0.90
V        0.0871 0.4597 0.6382  +0.90
Mn       0.6279 0.6127 0.6372  +3.49
Mn       0.8219 0.1785 0.3153  +4.25
Mn       0.3730 0.3879 0.3626  +3.49
Mn       0.1789 0.8222 0.6845  +4.25
Mn       0.8112 0.1839 0.8215  +4.25
Mn       0.1896 0.8165 0.1782  +4.25

Collinear spin orders in r²SCAN+U, polymorph F1: the lowest 14 of 38, each against parallel spins in its own supercell (rows of the matrix on the primitive cell)
supercell    spins             above parallel (meV a primitive cell)  gap (eV)
101/010/002  uuuuuudduuuuuuuu  0.160                                  1.55
100/010/002  uuuuuududdddddud  0.455                                  1.48
100/010/002  dddddduuuuuuuuuu  1.156                                  1.46
101/010/002  uuuuuuduuuuuuuud  1.217                                  1.43
100/020/001  uuuuuuuduuuuuudu  1.275                                  1.43
100/010/001  uuuuuudd          3.114                                  1.51
100/010/002  dddddduuuuuuuudd  4.234                                  1.66
110/020/001  uduudduddudddudu  61.358                                 1.46
110/020/001  uduudddududdduud  62.296                                 1.44
100/010/001  udduudud          63.996                                 1.78
100/010/001  uddduudu          64.017                                 1.72
100/010/001  uddduddd          67.578                                 1.60
110/020/001  uuuuuudddddddduu  69.906                                 1.64
100/010/001  uddduuud          70.951                                 1.82

The order that is called the lowest from here on, polymorph F1
uuuuuuuu in 100/010/001

Heisenberg fit, E = −Σ J s·s′ over pairs of unit spins within 7.0 Å, polymorph F1: 38 orders, rms energy 95.381 meV, rms miss of an order that is left out 7.530 meV
pair   distance (Å)  pairs a cell  J (meV)         error (meV)
Mn–Mn  3.00–3.00     1             -4.180          1.289
Mn–Mn  3.21–3.27     4             3.230           0.240
Mn–Mn  4.03–4.04     2             -0.722          0.438
Mn–Mn  4.36–4.36     2             0.141           0.476
Mn–Mn  4.61–4.61     2             11.208          0.455
Mn–Mn  4.98–5.16     6             -0.479          0.215
Mn–Mn  5.18–5.26     9             0.295           0.205
Mn–Mn  5.60–5.61     4             0.489           0.334
Mn–Mn  5.85–6.00     5             -0.348          0.231
Mn–Mn  6.09–6.19     3             -0.195          0.513
Mn–Mn  6.39–6.58     5             0.427           0.311
Mn–Mn  6.62–6.81     6             0.275           0.246
Mn–Mn  6.88–6.99     4             not determined
Mn–V   2.95–3.08     4             7.904           0.238
Mn–V   3.15–3.35     3             4.184           0.391
Mn–V   3.35–3.54     3             4.976           0.344
Mn–V   3.94–3.94     2             1.069           0.462
Mn–V   4.35–4.35     2             -1.074          0.491
Mn–V   5.31–5.40     4             0.184           0.350
Mn–V   5.54–5.55     2             -2.662          0.427
Mn–V   6.14–6.33     4             1.547           0.284
Mn–V   6.39–6.47     4             0.568           0.359
Mn–V   6.66–6.66     2             -0.927          0.404
Mn–V   6.93–6.93     2             not determined
V–V    3.23–3.23     1             0.703           1.023
V–V    5.26–5.26     2             -0.299          0.667
V–V    5.46–5.46     1             -0.515          0.996
V–V    6.80–6.80     1             not determined

Our DFT code, HSE06, polymorph F1, the lowest order, run in supercell 101/010/002
Crystal: 80 atoms, lattice volume = 949.697 Å³
Magnetization: 60.0000 μB (392.0000 up, 332.0000 down)
Absolute magnetization: 61.2503 μB (∫|ρ↑−ρ↓|, with the PAW one-centre terms)
E sigma→0 (E₀):  -165787.554540 eV

Our DFT code, HSE06, polymorph F1, a rival (uuuuuudduuuuuuuu in 101/010/002), run in supercell 101/010/002
Crystal: 80 atoms, lattice volume = 949.697 Å³
Magnetization: 40.0000 μB (382.0000 up, 342.0000 down)
Absolute magnetization: 60.8165 μB (∫|ρ↑−ρ↓|, with the PAW one-centre terms)
E sigma→0 (E₀):  -165787.588999 eV

That rival above the lowest order, polymorph F1. It is the closest among the orders that fit one supercell with the lowest, kept their moments before the hybrid and differ from it in the fitted pairs' alignments. The hybrid's difference is rounded to a hundredth of a meV
functional  meV a primitive cell
r²SCAN+U    0.160
HSE06       -17.230

Classical Monte Carlo on the fitted couplings, without anisotropy, polymorph F1. Those that aren't determined keep the damped fit's own values. The order parameter m is the root of the spins' share in their strongest wavevector, and the other columns are the largest cell's. χ is from the net moment's mean square with nothing subtracted, so in a cell with a net moment it grows with the cell
T (K)  m, 768 spins  m, 1024 spins  m, 3456 spins  C (k_B a spin)  χ (μB/T a spin)  net moment / saturation  wavevector
12.2   0.718         0.744          0.739          0.82            248              0.613                    0 0 0
16.2   0.705         0.711          0.711          0.96            167              0.580                    0 0 0
20     0.657         0.676          0.667          0.79            117              0.539                    0 0 0
26.6   0.606         0.601          0.605          0.71            70.8             0.483                    0 0 0
35.3   0.435         0.506          0.456          0.89            30               0.362                    0 0 0
46.8   0.347         0.351          0.234          1.05            2.73             0.117                    0 0 0.167
57.9   0.284         0.261          0.164          0.81            0.869            0.073                    0 0 0.167
76.8   0.231         0.203          0.122          0.89            0.222            0.043                    0 0 0.333
95     0.203         0.178          0.106          0.64            0.0991           0.032                    0 0 0.167

Peaks in that Monte Carlo, polymorph F1
spins  peak of m's variance (K)  maximum of smoothed C (K)  its height (k_B a spin)
768    33.2                      7.44                       1.24
1024   37.45                     3.67                       1.22
3456   40.15                     6.93                       1.24
peak of m's variance for 8 sets of couplings drawn from the fit's errors, each cooled through half as many temperatures, 768 spins (K): 35.05, 27.66, 18.88, 30.26, 18.34, 22.06, 34.21, 16.83
their standard deviation (K): 7.33
m at the lowest temperature (2 K), from the smallest cell to the largest: 0.864, 0.873, 0.855
the largest cell's strongest wavevector at the 38 temperatures below the peak: 0 0 0 at 28; 0 0.5 0.5 at 10
its highest m there: 0.855
changes of that wavevector where m > 0.7: 5.0–7.98 K, [0.0, 0.5, 0.5] to [0.0, 0.0, 0.0]

The lowest order after its own relaxation in r²SCAN+U+D4, polymorph F1
state         atoms  volume (Å³ an atom)  space group  E (eV)        gap (eV)  moments (μB)
lowest order  40     11.871               P-1          -83031.62151  1.436     O |m| 0.01 to 0.14 V +0.90,+0.90 Mn +3.49,+4.25,+3.49,+4.25,+4.25,+4.25



Our DFT code, the lowest of the runs with spin–orbit coupling, polymorph F1. Fully relativistic potentials give this energy a zero of its own.
r²SCAN+U gives a shell that isn't half full too little orbital moment, in an f shell by several times, so its orbital and total moments here are unreliable
Magnetization: |M| = 29.9891 μB,  M = (+7.8928, +23.6461, -16.6707) μB
E sigma→0 (E₀):  -82953.286541 eV
--- Hubbard shell moments (per corrected site; Tr N in electrons; μ in μ_B) ---
  shell 0 (V): Tr N=3.0415  μ_S=(+0.3311, +0.9921, -0.6993)  μ_L=(-0.0009, -0.0168, +0.0112)  μ=(+0.3302, +0.9753, -0.6881)
  shell 1 (V): Tr N=3.0417  μ_S=(+0.3311, +0.9922, -0.6994)  μ_L=(-0.0009, -0.0168, +0.0111)  μ=(+0.3303, +0.9754, -0.6882)
  shell 2 (Mn): Tr N=4.9668  μ_S=(+1.0654, +3.1920, -2.2503)  μ_L=(-0.0051, -0.0158, +0.0105)  μ=(+1.0604, +3.1762, -2.2398)
  shell 3 (Mn): Tr N=5.1478  μ_S=(+1.2585, +3.7703, -2.6581)  μ_L=(-0.0001, -0.0000, +0.0001)  μ=(+1.2585, +3.7703, -2.6579)
  shell 4 (Mn): Tr N=4.9669  μ_S=(+1.0653, +3.1916, -2.2501)  μ_L=(-0.0051, -0.0158, +0.0106)  μ=(+1.0602, +3.1758, -2.2395)
  (the other shells' lines are left out)

Our DFT code, high-frequency dielectric tensor by linear response in HSE06, polymorph F1, and the hybrid's share of exact exchange
  4.303   -0.246    0.019
 -0.246    4.302    0.053
  0.019    0.053    4.203
3 / trace = 3 / 12.808 = 0.234
Our DFT code warned that the k-mesh looks too coarse for this response.

### Limits

An order is the lowest only among the collinear ones that were tried, and on the one state of the open shells that they started from. Any temperature is for classical spins with fitted couplings. For an open f shell that isn't half filled, those leave out the shell's large anisotropy, and the temperature is no prediction.

## Thermal expansion and heat capacity of polymorph F1

The phonons here are calculated in the learned interatomic potential that was used for the structure search.

A harmonic crystal doesn't expand. A real one does because its frequencies change with strain, so that straining it can lower the phonons' free energy at the cost of some elastic energy. Two routes are taken. The first expands to first order about the static structure, which gives every direction. The second finds the least of the free energy over several volumes, which also gives the bulk modulus against temperature, but it keeps the static shape of the cell at each volume. Neither includes the change of frequency that the phonons' own amplitudes bring.

Polymorph F1's values are those of ordering F1-1 (P-1, 40 atoms) alone. It stands for 98% of the weight at 300 K, which is its own and that of any other orderings that weren't calculated and are assigned to it. It is periodic, so disorder among the sites isn't included.

### Polymorph F1

The ordering (P-1, 40 atoms) was taken from DFT and relaxed again in the learned potential, since phonons need a structure at rest in the forces that are used. Its volume went from 11.588 to 11.556 Å³ per atom, a change of −0.3%, and the furthest that an atom moved within the cell was 0.136 Å. The conventional cell is then a = 5.246, b = 9.594 and c = 9.812 Å, with α = 108.7°, β = 93.1° and γ = 96.8°.

The force constants come from moving each of the 40 atoms of the primitive cell by ±0.02 Å along three axes, in a supercell of 3520 atoms whose shortest repeat is 36.7 Å. On a mesh of 10×6×6 wave vectors, which avoids Γ, the frequencies reach 25.61 THz and average 11.81 THz. The lowest is 0.42 THz, so none is imaginary.

The mesh's modes are spread as follows, per atom of the crystal. Each mode is divided among the elements by their shares of its kinetic energy.

| Frequency (THz) | All | O | V | Mn | Sb |
| --- | --- | --- | --- | --- | --- |
| 0.00 to 0.85 | 0.0015 | 0.0004 | 0.0001 | 0.0003 | 0.0007 |
| 0.85 to 1.71 | 0.0164 | 0.0041 | 0.0009 | 0.0036 | 0.0078 |
| 1.71 to 2.56 | 0.0597 | 0.0132 | 0.0031 | 0.0160 | 0.0274 |
| 2.56 to 3.42 | 0.1157 | 0.0233 | 0.0063 | 0.0356 | 0.0506 |
| 3.42 to 4.27 | 0.1414 | 0.0256 | 0.0084 | 0.0549 | 0.0526 |
| 4.27 to 5.12 | 0.1665 | 0.0373 | 0.0134 | 0.0676 | 0.0483 |
| 5.12 to 5.98 | 0.1392 | 0.0461 | 0.0114 | 0.0468 | 0.0349 |
| 5.98 to 6.83 | 0.1660 | 0.0742 | 0.0111 | 0.0513 | 0.0293 |
| 6.83 to 7.68 | 0.1536 | 0.0772 | 0.0118 | 0.0374 | 0.0272 |
| 7.68 to 8.54 | 0.1719 | 0.0916 | 0.0089 | 0.0345 | 0.0369 |
| 8.54 to 9.39 | 0.1776 | 0.0986 | 0.0082 | 0.0329 | 0.0379 |
| 9.39 to 10.25 | 0.1426 | 0.0912 | 0.0080 | 0.0222 | 0.0213 |
| 10.25 to 11.10 | 0.1226 | 0.0902 | 0.0086 | 0.0101 | 0.0138 |
| 11.10 to 11.95 | 0.0743 | 0.0562 | 0.0054 | 0.0066 | 0.0061 |
| 11.95 to 12.81 | 0.0958 | 0.0818 | 0.0036 | 0.0049 | 0.0056 |
| 12.81 to 13.66 | 0.0863 | 0.0743 | 0.0043 | 0.0023 | 0.0054 |
| 13.66 to 14.51 | 0.0718 | 0.0617 | 0.0059 | 0.0021 | 0.0021 |
| 14.51 to 15.37 | 0.0928 | 0.0820 | 0.0027 | 0.0041 | 0.0040 |
| 15.37 to 16.22 | 0.1331 | 0.1195 | 0.0035 | 0.0043 | 0.0058 |
| 16.22 to 17.08 | 0.1475 | 0.1355 | 0.0038 | 0.0032 | 0.0050 |
| 17.08 to 17.93 | 0.1129 | 0.1040 | 0.0020 | 0.0019 | 0.0050 |
| 17.93 to 18.78 | 0.0999 | 0.0913 | 0.0027 | 0.0012 | 0.0046 |
| 18.78 to 19.64 | 0.0817 | 0.0731 | 0.0021 | 0.0010 | 0.0054 |
| 19.64 to 20.49 | 0.0964 | 0.0890 | 0.0015 | 0.0008 | 0.0051 |
| 20.49 to 21.34 | 0.0446 | 0.0423 | 0.0005 | 0.0005 | 0.0013 |
| 21.34 to 22.20 | 0.1114 | 0.1059 | 0.0013 | 0.0012 | 0.0029 |
| 22.20 to 23.05 | 0.0889 | 0.0852 | 0.0006 | 0.0014 | 0.0017 |
| 23.05 to 23.91 | 0.0379 | 0.0353 | 0.0004 | 0.0010 | 0.0012 |
| 24.76 to 25.61 | 0.0500 | 0.0399 | 0.0095 | 0.0004 | 0.0002 |

#### Heat capacity and entropy

With x = hν/kT, a mode adds k·x²eˣ/(eˣ − 1)² to the heat capacity, k[x/(eˣ − 1) − ln(1 − e⁻ˣ)] to the entropy, and hν/2 + kT ln(1 − e⁻ˣ) to the free energy. These are averaged over the mesh, and given per atom. The mean square frequency is 178.39 THz², which corresponds to a Debye temperature of (h/k)·√(5⟨ν²⟩/3) = 828 K.

| T (K) | Free energy (meV) | Energy (meV) | Entropy (k) | Cv (k) | Cv (J/(g K)) |
| --- | --- | --- | --- | --- | --- |
| 0 | 73.24 | 73.24 | 0.0000 | 0.0000 | 0.0000 |
| 30 | 73.22 | 73.29 | 0.0261 | 0.0782 | 0.0165 |
| 40 | 73.19 | 73.39 | 0.0592 | 0.1589 | 0.0335 |
| 50 | 73.12 | 73.57 | 0.1048 | 0.2559 | 0.0539 |
| 75 | 72.73 | 74.41 | 0.2594 | 0.5283 | 0.1113 |
| 100 | 71.98 | 75.85 | 0.4491 | 0.8017 | 0.1690 |
| 125 | 70.79 | 77.85 | 0.6558 | 1.0568 | 0.2227 |
| 150 | 69.15 | 80.38 | 0.8693 | 1.2889 | 0.2716 |
| 200 | 64.48 | 86.81 | 1.2960 | 1.6793 | 0.3539 |
| 250 | 58.00 | 94.72 | 1.7042 | 1.9763 | 0.4165 |
| 300 | 49.83 | 103.73 | 2.0850 | 2.1966 | 0.4629 |
| 350 | 40.08 | 113.57 | 2.4365 | 2.3594 | 0.4973 |
| 400 | 28.88 | 124.01 | 2.7598 | 2.4808 | 0.5228 |
| 450 | 16.33 | 134.90 | 3.0576 | 2.5726 | 0.5422 |
| 500 | 2.56 | 146.14 | 3.3324 | 2.6431 | 0.5570 |
| 600 | −28.33 | 169.38 | 3.8238 | 2.7418 | 0.5778 |
| 700 | −63.16 | 193.30 | 4.2515 | 2.8054 | 0.5912 |
| 800 | −101.46 | 217.67 | 4.6291 | 2.8485 | 0.6003 |
| 900 | −142.83 | 242.35 | 4.9665 | 2.8788 | 0.6067 |
| 1000 | −186.96 | 267.26 | 5.2710 | 2.9010 | 0.6114 |

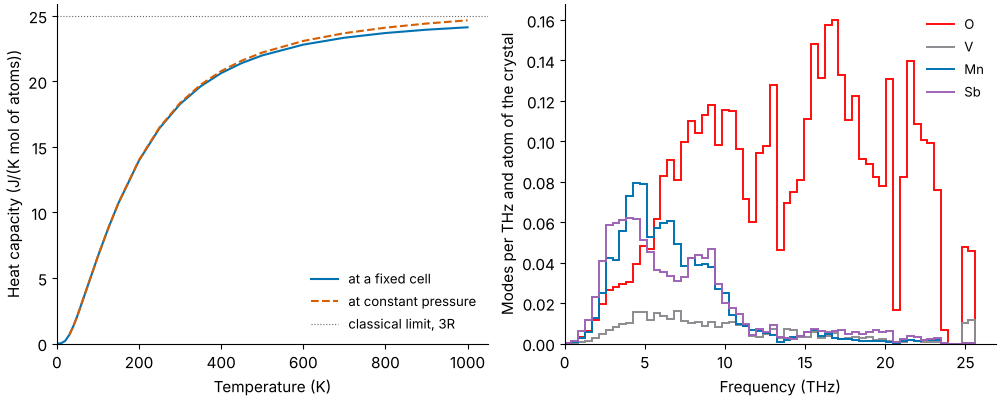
The lattice's heat capacity in F1 (left), and the density of the phonons from which it comes, divided among the elements by their shares of each mode's kinetic energy (right).

#### Stiffness

The cell was strained by ±0.6% in each of the six Voigt directions, with shears as engineering strains, and its atoms were relaxed each time. x, y and z are the Cartesian axes in which the conventional cell's unit vectors are a = (1.000, −0.010, 0.006), b = (−0.109, 0.994, 0.009), c = (−0.063, −0.339, 0.939). Stresses are in GPa, and positive in tension.

| Strain | xx | yy | zz | yz | xz | xy | Energy (meV/atom) | Largest shift (Å) |
| --- | --- | --- | --- | --- | --- | --- | --- | --- |
| +xx | 1.401 | 0.591 | 0.646 | −0.059 | −0.048 | 0.061 | 0.306 | 0.012 |
| −xx | −1.435 | −0.614 | −0.680 | 0.060 | 0.047 | −0.064 | 0.311 | 0.012 |
| +yy | 0.599 | 1.380 | 0.665 | −0.101 | 0.034 | 0.076 | 0.301 | 0.012 |
| −yy | −0.607 | −1.424 | −0.697 | 0.114 | −0.023 | −0.093 | 0.308 | 0.013 |
| +zz | 0.647 | 0.668 | 1.355 | 0.025 | 0.047 | −0.003 | 0.294 | 0.016 |
| −zz | −0.678 | −0.695 | −1.375 | −0.029 | −0.050 | 0.003 | 0.298 | 0.015 |
| +yz | −0.059 | −0.118 | 0.021 | 0.428 | −0.006 | 0.093 | 0.092 | 0.009 |
| −yz | 0.059 | 0.096 | −0.032 | −0.419 | 0.011 | −0.102 | 0.092 | 0.009 |
| +xz | −0.050 | 0.025 | 0.046 | −0.007 | 0.374 | 0.004 | 0.082 | 0.009 |
| −xz | 0.044 | −0.031 | −0.052 | 0.008 | −0.370 | −0.005 | 0.082 | 0.009 |
| +xy | 0.063 | 0.074 | −0.007 | 0.103 | 0.010 | 0.352 | 0.076 | 0.009 |
| −xy | −0.063 | −0.095 | −0.002 | −0.092 | 0.001 | −0.362 | 0.078 | 0.009 |

Each column of the stiffness is the difference between two such stresses over 0.012. So C₁₁ = (1.401 − (−1.435))/0.012 = 236.4 GPa. Making the matrix symmetric and giving it the relaxed structure's symmetry changes no entry by more than 0.1 GPa.

| C (GPa) | xx | yy | zz | yz | xz | xy |
| --- | --- | --- | --- | --- | --- | --- |
| xx | 236.4 | 100.5 | 110.5 | −9.9 | −7.9 | 10.4 |
| yy | 100.5 | 233.7 | 113.5 | −17.9 | 4.7 | 14.1 |
| zz | 110.5 | 113.5 | 227.5 | 4.4 | 8.1 | −0.5 |
| yz | −9.9 | −17.9 | 4.4 | 70.6 | −1.3 | 16.2 |
| xz | −7.9 | 4.7 | 8.1 | −1.3 | 62.0 | 0.8 |
| xy | 10.4 | 14.1 | −0.5 | 16.2 | 0.8 | 59.5 |

Its least eigenvalue is 42.0 GPa, so it resists every strain. Its inverse is the compliance S, and one over the sum of S's upper left nine entries is the static bulk modulus under even pressure, 146.7 GPa.

#### Grüneisen parameters

The force constants were calculated again in each of the twelve strained cells. A mode with eigenvector e and angular frequency ω then has γᵢ = −⟨e|∂D/∂εᵢ|e⟩/(2ω²) = −∂ln ω/∂εᵢ, where D is the dynamical matrix, and its volume parameter is the mean of γ along x, y and z. The optical modes at Γ are these. Modes within 0.005 THz share their mean. No separate long-range electric term is added to the phonons, so the splitting of longitudinal from transverse optical modes is missing at Γ and rough near it.

| Mode | THz | Mostly | γ xx | γ yy | γ zz | γ volume |
| --- | --- | --- | --- | --- | --- | --- |
| 4 | 2.33 | Sb 48% | −0.08 | 2.24 | −0.02 | 0.71 |
| 5 | 2.77 | Sb 59% | 0.21 | −0.26 | −0.41 | −0.15 |
| 6 | 2.89 | Sb 47% | 0.75 | −0.33 | 0.34 | 0.25 |
| 7 | 3.07 | Mn 41% | 0.38 | 3.42 | 0.54 | 1.45 |
| 8 | 3.25 | Sb 55% | 0.43 | 0.07 | 0.79 | 0.43 |
| 9 | 3.30 | Mn 35% | 0.32 | 0.20 | 0.76 | 0.42 |
| 10 | 3.36 | Mn 42% | 1.00 | 0.44 | 1.52 | 0.98 |
| 11 | 3.55 | Mn 42% | 0.57 | 1.54 | 2.62 | 1.58 |
| 12 | 3.82 | Sb 46% | 1.36 | 0.38 | 1.13 | 0.96 |
| 13 | 3.97 | Mn 74% | 2.46 | 0.84 | 1.07 | 1.46 |
| 14 | 4.43 | Mn 48% | 1.60 | −0.24 | 0.88 | 0.75 |
| 15 | 4.64 | Mn 53% | 2.67 | 1.93 | 2.19 | 2.26 |
| 16 | 4.74 | Sb 50% | 1.05 | 0.24 | 0.71 | 0.67 |
| 17 | 4.78 | Mn 60% | 2.29 | −0.09 | 2.69 | 1.63 |
| 18 | 4.98 | Mn 43% | 1.04 | 0.33 | 0.56 | 0.65 |
| 19 | 5.02 | Mn 45% | 1.36 | 0.68 | 1.03 | 1.03 |
| 20 | 5.04 | Mn 59% | 1.51 | 0.06 | 0.96 | 0.84 |
| 21 | 5.53 | Sb 39% | 1.27 | 1.36 | 1.30 | 1.31 |
| 22 | 5.64 | O 43% | 0.68 | 0.66 | 0.04 | 0.46 |
| 23 | 5.68 | Mn 45% | 1.22 | 0.89 | 1.09 | 1.07 |
| 24 | 5.85 | O 36% | 1.20 | 0.95 | 0.16 | 0.77 |
| 25 | 5.90 | O 51% | 0.70 | 0.59 | 0.42 | 0.57 |
| 26 | 6.04 | O 53% | 0.41 | −0.01 | 0.22 | 0.21 |
| 27 | 6.05 | Sb 56% | 0.79 | 1.33 | 1.26 | 1.13 |
| 28 | 6.21 | Mn 36% | 0.91 | 0.29 | 0.41 | 0.54 |
| 29 | 6.22 | Mn 48% | 1.03 | 1.08 | 1.10 | 1.07 |
| 30 | 6.57 | O 60% | 0.94 | 0.21 | −0.06 | 0.37 |
| 31 | 6.59 | O 61% | −0.01 | 1.88 | 0.60 | 0.82 |
| 32 | 6.82 | O 39% | 0.93 | 1.16 | 0.75 | 0.95 |
| 33 | 6.93 | Sb 48% | 1.18 | 0.87 | 0.80 | 0.95 |
| 34 | 7.03 | Mn 51% | 1.11 | 1.12 | 1.12 | 1.12 |
| 35 | 7.05 | Mn 38% | 1.33 | 0.64 | 0.55 | 0.84 |
| 36 | 7.17 | O 40% | 1.40 | 1.25 | 1.15 | 1.27 |
| 37 | 7.26 | O 63% | 0.93 | 0.79 | 0.53 | 0.75 |
| 38 | 7.52 | O 52% | 0.81 | 0.88 | 0.53 | 0.74 |
| 39 | 7.62 | Mn 55% | 1.19 | 2.42 | 1.38 | 1.66 |
| 40 | 7.93 | O 50% | 0.85 | 0.65 | 0.87 | 0.79 |
| 41 | 7.99 | O 44% | 0.78 | 0.69 | 1.13 | 0.87 |
| 42 | 8.06 | O 54% | 1.34 | 0.19 | 1.05 | 0.86 |
| 43 | 8.17 | O 69% | 0.70 | 0.64 | 0.69 | 0.68 |
| 44 | 8.35 | Sb 39% | 0.90 | 0.76 | 0.92 | 0.86 |
| 45 | 8.59 | O 75% | 0.85 | 1.03 | 0.84 | 0.91 |
| 46 | 8.59 | O 75% | 0.85 | 1.03 | 0.84 | 0.91 |
| 47 | 8.65 | O 56% | 0.59 | 0.67 | 0.95 | 0.73 |
| 48 | 8.83 | O 49% | 0.86 | 0.64 | 0.95 | 0.82 |
| 49 | 8.87 | O 42% | 0.51 | 1.07 | 0.86 | 0.81 |
| 50 | 8.92 | O 76% | 0.05 | 1.62 | 1.26 | 0.98 |
| 51 | 9.06 | O 67% | 0.52 | 0.76 | 0.78 | 0.69 |
| 52 | 9.12 | O 74% | 0.60 | 0.56 | 0.85 | 0.67 |
| 53 | 9.26 | O 41% | 0.75 | 0.78 | 0.64 | 0.72 |
| 54 | 9.45 | Sb 44% | 1.63 | 0.82 | 1.50 | 1.32 |
| 55 | 9.50 | O 55% | 1.16 | 0.89 | 0.78 | 0.94 |
| 56 | 9.82 | O 85% | 0.74 | 1.17 | 0.90 | 0.94 |
| 57 | 9.95 | O 59% | 0.50 | 1.43 | 1.00 | 0.98 |
| 58 | 10.26 | O 65% | 0.84 | 1.08 | 0.88 | 0.93 |
| 59 | 10.55 | O 84% | 0.65 | 1.60 | 0.95 | 1.06 |
| 60 | 10.62 | O 64% | 1.05 | 0.86 | 0.77 | 0.89 |
| 61 | 10.68 | O 83% | 0.97 | 1.11 | 0.63 | 0.90 |
| 62 | 10.74 | O 52% | 0.86 | 1.93 | 1.24 | 1.35 |
| 63 | 11.17 | O 52% | 0.82 | 0.88 | 0.66 | 0.79 |
| 64 | 11.18 | O 78% | 1.35 | 1.22 | 1.44 | 1.34 |
| 65 | 11.57 | O 77% | 0.74 | 1.24 | 0.77 | 0.92 |
| 66 | 11.61 | O 81% | 1.02 | 0.95 | 0.84 | 0.94 |
| 67 | 11.91 | O 88% | 0.84 | 1.18 | 1.25 | 1.09 |
| 68 | 12.36 | O 84% | 0.80 | 0.55 | 0.85 | 0.73 |
| 69 | 12.58 | O 90% | 1.56 | 1.49 | 1.20 | 1.42 |
| 70 | 12.70 | O 94% | 1.02 | 1.44 | 0.58 | 1.01 |
| 71 | 12.81 | O 87% | 1.06 | 1.39 | 0.98 | 1.14 |
| 72 | 12.85 | O 88% | 1.14 | 1.10 | 1.10 | 1.11 |
| 73 | 12.90 | O 74% | 1.47 | 1.48 | 1.60 | 1.52 |
| 74 | 13.84 | O 86% | 1.47 | 0.38 | 0.71 | 0.85 |
| 75 | 13.90 | O 87% | 0.63 | 0.74 | 0.81 | 0.73 |
| 76 | 14.34 | O 91% | 1.41 | 1.21 | 1.03 | 1.22 |
| 77 | 14.37 | O 87% | 0.97 | 0.97 | 0.89 | 0.94 |
| 78 | 14.74 | O 95% | 1.59 | 1.01 | 0.95 | 1.18 |
| 79 | 14.88 | O 83% | 1.27 | 0.92 | 1.31 | 1.17 |
| 80 | 15.13 | O 87% | 1.32 | 1.05 | 1.51 | 1.29 |
| 81 | 15.48 | O 87% | 1.67 | 0.99 | 1.20 | 1.29 |
| 82 | 15.50 | O 89% | 0.70 | −0.11 | 0.38 | 0.32 |
| 83 | 15.93 | O 89% | 1.03 | 1.08 | 1.47 | 1.19 |
| 84 | 16.01 | O 90% | 1.09 | 1.06 | 1.30 | 1.15 |
| 85 | 16.04 | O 94% | 1.35 | 1.13 | 1.07 | 1.18 |
| 86 | 16.28 | O 96% | 1.18 | 1.00 | 1.13 | 1.10 |
| 87 | 16.37 | O 91% | 1.38 | 0.77 | 0.95 | 1.03 |
| 88 | 16.48 | O 82% | 0.75 | 1.16 | 1.07 | 0.99 |
| 89 | 16.57 | O 95% | 0.91 | 0.81 | 1.29 | 1.00 |
| 90 | 16.69 | O 93% | 0.83 | 0.70 | 0.99 | 0.84 |
| 91 | 16.78 | O 85% | 0.78 | 0.51 | 1.11 | 0.80 |
| 92 | 16.92 | O 95% | 1.06 | 0.85 | 1.21 | 1.04 |
| 93 | 17.08 | O 91% | 1.14 | 1.27 | 1.09 | 1.17 |
| 94 | 17.19 | O 98% | 1.10 | 0.98 | 0.98 | 1.02 |
| 95 | 17.64 | O 89% | 0.75 | 1.46 | 1.25 | 1.16 |
| 96 | 17.77 | O 92% | 0.68 | 0.93 | 1.06 | 0.89 |
| 97 | 18.12 | O 93% | 1.78 | 1.09 | 0.84 | 1.24 |
| 98 | 18.15 | O 92% | 0.63 | 1.38 | 0.70 | 0.91 |
| 99 | 18.36 | O 90% | 0.95 | 1.46 | 0.70 | 1.04 |
| 100 | 18.52 | O 94% | 1.13 | 1.32 | 0.77 | 1.07 |
| 101 | 18.85 | O 94% | 2.04 | 1.16 | 1.23 | 1.48 |
| 102 | 19.12 | O 85% | 1.04 | 0.59 | 0.86 | 0.83 |
| 103 | 19.39 | O 90% | 1.08 | 1.85 | 1.09 | 1.34 |
| 104 | 19.93 | O 89% | 1.13 | 1.11 | 1.05 | 1.10 |
| 105 | 20.19 | O 97% | 0.72 | 0.48 | 0.93 | 0.71 |
| 106 | 20.26 | O 96% | 0.70 | 0.43 | 0.84 | 0.66 |
| 107 | 20.30 | O 94% | 0.86 | 1.45 | 1.14 | 1.15 |
| 108 | 21.19 | O 96% | 1.04 | 1.21 | 1.26 | 1.17 |
| 109 | 21.28 | O 96% | 0.97 | 1.11 | 1.30 | 1.13 |
| 110 | 21.48 | O 94% | 1.08 | 1.27 | 1.10 | 1.15 |
| 111 | 21.60 | O 96% | 0.85 | 1.37 | 1.08 | 1.10 |
| 112 | 21.65 | O 95% | 0.68 | 1.57 | 1.09 | 1.11 |
| 113 | 22.26 | O 96% | 0.82 | 1.05 | 1.47 | 1.11 |
| 114 | 22.26 | O 98% | 1.36 | 1.09 | 0.90 | 1.12 |
| 115 | 22.52 | O 96% | 1.03 | 1.34 | 1.07 | 1.14 |
| 116 | 22.74 | O 95% | 0.79 | 1.27 | 1.50 | 1.19 |
| 117 | 23.30 | O 94% | 0.79 | 1.20 | 1.44 | 1.14 |
| 118 | 23.51 | O 91% | 0.79 | 1.04 | 1.37 | 1.07 |
| 119 | 24.90 | O 82% | −0.09 | 0.92 | 0.84 | 0.56 |
| 120 | 25.21 | O 79% | −0.12 | 0.82 | 0.76 | 0.49 |

Over the whole mesh, with the branches numbered by frequency at each wave vector:

| Branch | Range (THz) | Mean γ | Its standard deviation | Heat capacity at 300 K (k) | Mostly |
| --- | --- | --- | --- | --- | --- |
| 1 | 0.42 to 2.49 | 0.88 | 0.87 | 0.993 | Sb 47% |
| 2 | 0.47 to 2.67 | 0.76 | 0.67 | 0.991 | Sb 46% |
| 3 | 0.91 to 2.88 | 0.70 | 0.69 | 0.988 | Sb 46% |
| 4 | 1.98 to 3.02 | 0.53 | 0.45 | 0.986 | Sb 43% |
| 5 | 2.22 to 3.25 | 0.60 | 0.40 | 0.983 | Sb 45% |
| 6 | 2.41 to 3.36 | 0.60 | 0.38 | 0.981 | Sb 44% |
| 7 | 2.71 to 3.51 | 0.55 | 0.33 | 0.979 | Sb 45% |
| 8 | 2.81 to 3.72 | 0.69 | 0.33 | 0.976 | Sb 43% |
| 9 | 3.05 to 3.87 | 0.78 | 0.34 | 0.973 | Sb 42% |
| 10 | 3.38 to 3.96 | 0.76 | 0.33 | 0.971 | Sb 39% |
| 11 | 3.49 to 4.05 | 0.91 | 0.32 | 0.969 | Mn 42% |
| 12 | 3.69 to 4.18 | 1.01 | 0.31 | 0.967 | Mn 44% |
| 13 | 3.84 to 4.29 | 0.94 | 0.30 | 0.965 | Mn 41% |
| 14 | 4.08 to 4.49 | 0.95 | 0.29 | 0.962 | Mn 41% |
| 15 | 4.26 to 4.67 | 1.02 | 0.32 | 0.959 | Mn 41% |
| 16 | 4.39 to 4.79 | 0.98 | 0.30 | 0.957 | Mn 42% |
| 17 | 4.49 to 4.86 | 1.07 | 0.31 | 0.955 | Mn 41% |
| 18 | 4.57 to 4.98 | 0.89 | 0.38 | 0.952 | Mn 42% |
| 19 | 4.72 to 5.06 | 0.87 | 0.34 | 0.950 | Mn 41% |
| 20 | 4.89 to 5.33 | 0.76 | 0.33 | 0.947 | Mn 36% |
| 21 | 5.03 to 5.52 | 0.76 | 0.27 | 0.944 | Mn 33% |
| 22 | 5.15 to 5.61 | 0.77 | 0.26 | 0.941 | Mn 33% |
| 23 | 5.30 to 5.74 | 0.79 | 0.23 | 0.938 | O 34% |
| 24 | 5.53 to 5.83 | 0.83 | 0.20 | 0.934 | O 35% |
| 25 | 5.65 to 5.95 | 0.85 | 0.25 | 0.931 | O 35% |
| 26 | 5.81 to 6.18 | 0.74 | 0.31 | 0.927 | O 40% |
| 27 | 5.95 to 6.24 | 0.75 | 0.28 | 0.924 | O 41% |
| 28 | 6.04 to 6.34 | 0.80 | 0.23 | 0.922 | O 43% |
| 29 | 6.10 to 6.53 | 0.72 | 0.20 | 0.918 | O 48% |
| 30 | 6.32 to 6.58 | 0.79 | 0.18 | 0.916 | O 45% |
| 31 | 6.44 to 6.77 | 0.82 | 0.16 | 0.912 | O 43% |
| 32 | 6.57 to 6.91 | 0.85 | 0.20 | 0.909 | O 46% |
| 33 | 6.70 to 7.00 | 0.88 | 0.20 | 0.905 | O 44% |
| 34 | 6.82 to 7.18 | 0.91 | 0.20 | 0.902 | O 43% |
| 35 | 7.02 to 7.33 | 0.81 | 0.21 | 0.898 | O 51% |
| 36 | 7.14 to 7.42 | 0.81 | 0.19 | 0.894 | O 52% |
| 37 | 7.27 to 7.58 | 0.84 | 0.16 | 0.890 | O 55% |
| 38 | 7.42 to 7.72 | 0.89 | 0.18 | 0.887 | O 54% |
| 39 | 7.58 to 7.91 | 0.95 | 0.19 | 0.882 | O 55% |
| 40 | 7.70 to 7.99 | 0.91 | 0.17 | 0.879 | O 54% |
| 41 | 7.79 to 8.12 | 0.90 | 0.18 | 0.875 | O 54% |
| 42 | 7.92 to 8.20 | 0.88 | 0.18 | 0.872 | O 54% |
| 43 | 8.03 to 8.31 | 0.88 | 0.18 | 0.869 | O 54% |
| 44 | 8.12 to 8.44 | 0.94 | 0.16 | 0.865 | O 52% |
| 45 | 8.20 to 8.62 | 1.00 | 0.16 | 0.861 | O 52% |
| 46 | 8.42 to 8.75 | 0.97 | 0.18 | 0.857 | O 54% |
| 47 | 8.55 to 8.93 | 0.99 | 0.18 | 0.853 | O 54% |
| 48 | 8.70 to 9.00 | 0.99 | 0.21 | 0.849 | O 55% |
| 49 | 8.81 to 9.13 | 0.96 | 0.18 | 0.846 | O 58% |
| 50 | 8.92 to 9.20 | 0.93 | 0.15 | 0.842 | O 56% |
| 51 | 9.01 to 9.28 | 0.97 | 0.13 | 0.839 | O 58% |
| 52 | 9.15 to 9.46 | 0.95 | 0.13 | 0.835 | O 52% |
| 53 | 9.25 to 9.56 | 0.94 | 0.14 | 0.831 | O 57% |
| 54 | 9.39 to 9.74 | 0.94 | 0.14 | 0.826 | O 60% |
| 55 | 9.49 to 9.85 | 1.01 | 0.13 | 0.821 | O 60% |
| 56 | 9.72 to 9.99 | 0.93 | 0.11 | 0.816 | O 68% |
| 57 | 9.85 to 10.15 | 0.91 | 0.10 | 0.812 | O 66% |
| 58 | 9.90 to 10.47 | 0.98 | 0.18 | 0.807 | O 70% |
| 59 | 10.06 to 10.59 | 1.01 | 0.18 | 0.801 | O 70% |
| 60 | 10.28 to 10.65 | 0.98 | 0.16 | 0.796 | O 75% |
| 61 | 10.43 to 10.85 | 1.04 | 0.13 | 0.790 | O 73% |
| 62 | 10.57 to 11.05 | 1.03 | 0.13 | 0.785 | O 75% |
| 63 | 10.87 to 11.19 | 1.00 | 0.12 | 0.777 | O 74% |
| 64 | 11.02 to 11.31 | 0.91 | 0.09 | 0.771 | O 71% |
| 65 | 11.31 to 11.68 | 1.03 | 0.08 | 0.760 | O 75% |
| 66 | 11.64 to 12.03 | 1.18 | 0.16 | 0.748 | O 81% |
| 67 | 11.91 to 12.27 | 1.04 | 0.11 | 0.738 | O 84% |
| 68 | 12.24 to 12.46 | 1.02 | 0.12 | 0.730 | O 86% |
| 69 | 12.44 to 12.67 | 1.22 | 0.08 | 0.722 | O 87% |
| 70 | 12.66 to 12.85 | 0.91 | 0.17 | 0.714 | O 85% |
| 71 | 12.78 to 13.07 | 1.09 | 0.16 | 0.708 | O 88% |
| 72 | 12.87 to 13.24 | 1.09 | 0.23 | 0.704 | O 84% |
| 73 | 12.91 to 13.59 | 1.09 | 0.10 | 0.695 | O 87% |
| 74 | 13.61 to 13.84 | 1.11 | 0.22 | 0.680 | O 84% |
| 75 | 13.81 to 14.22 | 0.85 | 0.06 | 0.668 | O 86% |
| 76 | 14.14 to 14.37 | 0.95 | 0.14 | 0.660 | O 87% |
| 77 | 14.39 to 14.77 | 1.13 | 0.09 | 0.646 | O 87% |
| 78 | 14.55 to 15.13 | 1.24 | 0.10 | 0.637 | O 91% |
| 79 | 14.87 to 15.29 | 1.19 | 0.07 | 0.629 | O 87% |
| 80 | 15.12 to 15.49 | 1.07 | 0.16 | 0.621 | O 88% |
| 81 | 15.35 to 15.60 | 0.92 | 0.26 | 0.615 | O 88% |
| 82 | 15.48 to 15.82 | 1.04 | 0.21 | 0.609 | O 89% |
| 83 | 15.65 to 15.98 | 1.09 | 0.12 | 0.604 | O 90% |
| 84 | 15.79 to 16.11 | 1.12 | 0.09 | 0.597 | O 91% |
| 85 | 15.92 to 16.28 | 1.13 | 0.08 | 0.591 | O 91% |
| 86 | 16.10 to 16.40 | 1.08 | 0.10 | 0.585 | O 91% |
| 87 | 16.31 to 16.52 | 1.01 | 0.11 | 0.580 | O 92% |
| 88 | 16.39 to 16.68 | 0.95 | 0.12 | 0.575 | O 91% |
| 89 | 16.57 to 16.84 | 0.97 | 0.14 | 0.569 | O 92% |
| 90 | 16.65 to 17.04 | 0.94 | 0.13 | 0.564 | O 92% |
| 91 | 16.78 to 17.15 | 0.99 | 0.11 | 0.559 | O 92% |
| 92 | 16.93 to 17.36 | 1.04 | 0.09 | 0.554 | O 92% |
| 93 | 17.06 to 17.53 | 1.05 | 0.07 | 0.548 | O 92% |
| 94 | 17.18 to 17.75 | 1.05 | 0.08 | 0.541 | O 92% |
| 95 | 17.55 to 17.85 | 1.04 | 0.10 | 0.533 | O 92% |
| 96 | 17.71 to 18.09 | 1.04 | 0.16 | 0.526 | O 92% |
| 97 | 17.92 to 18.33 | 1.05 | 0.16 | 0.518 | O 91% |
| 98 | 18.15 to 18.47 | 1.01 | 0.16 | 0.512 | O 92% |
| 99 | 18.29 to 18.71 | 1.10 | 0.19 | 0.505 | O 91% |
| 100 | 18.43 to 19.01 | 1.06 | 0.14 | 0.497 | O 91% |
| 101 | 18.84 to 19.26 | 1.18 | 0.16 | 0.487 | O 90% |
| 102 | 19.04 to 19.54 | 1.10 | 0.14 | 0.478 | O 89% |
| 103 | 19.32 to 19.73 | 0.97 | 0.15 | 0.469 | O 89% |
| 104 | 19.63 to 20.06 | 1.02 | 0.12 | 0.458 | O 90% |
| 105 | 19.88 to 20.23 | 0.75 | 0.15 | 0.451 | O 92% |
| 106 | 20.10 to 20.33 | 0.74 | 0.16 | 0.447 | O 94% |
| 107 | 20.30 to 20.80 | 1.11 | 0.08 | 0.438 | O 94% |
| 108 | 21.00 to 21.29 | 1.17 | 0.05 | 0.416 | O 95% |
| 109 | 21.26 to 21.51 | 1.14 | 0.05 | 0.410 | O 95% |
| 110 | 21.40 to 21.72 | 1.11 | 0.06 | 0.403 | O 95% |
| 111 | 21.55 to 21.88 | 1.13 | 0.06 | 0.399 | O 95% |
| 112 | 21.68 to 22.02 | 1.13 | 0.04 | 0.394 | O 95% |
| 113 | 21.90 to 22.27 | 1.13 | 0.03 | 0.387 | O 95% |
| 114 | 22.13 to 22.47 | 1.12 | 0.02 | 0.380 | O 96% |
| 115 | 22.46 to 22.75 | 1.14 | 0.02 | 0.372 | O 96% |
| 116 | 22.58 to 22.94 | 1.15 | 0.04 | 0.366 | O 96% |
| 117 | 22.90 to 23.36 | 1.16 | 0.02 | 0.356 | O 94% |
| 118 | 23.03 to 23.54 | 1.09 | 0.02 | 0.351 | O 93% |
| 119 | 24.81 to 24.99 | 0.53 | 0.01 | 0.308 | O 81% |
| 120 | 25.21 to 25.61 | 0.49 | 0.02 | 0.296 | O 79% |

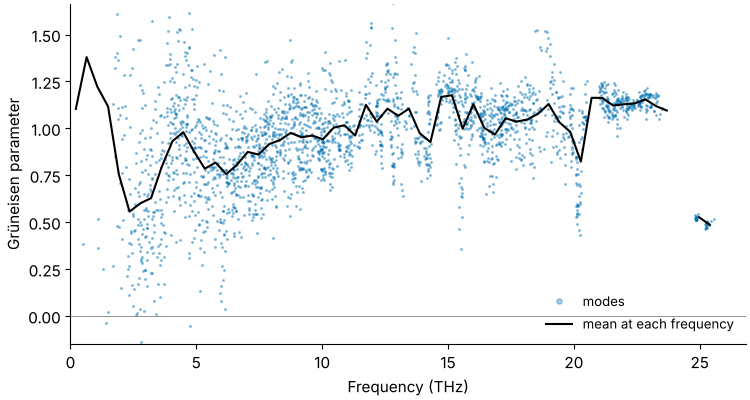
The volume Grüneisen parameters of 2,500 modes of F1 picked at random from the mesh, of which 26 lie outside the plot. A positive one softens as the crystal swells. Modes with a negative one hold 0.8% of the heat capacity at 300 K.

#### Expansion to first order

Warming at a fixed cell builds up a thermal pressure, positive in compression, whose slope with temperature is Σ c·γᵢ/V over the modes, where c is a mode's heat capacity. Letting the cell yield turns that into α = S·Σ c·γ/V. At 300 K, Cv = 2.1966 k per atom and V = 11.556 Å³ per atom, so Cv/V = 2.6245 MPa/K.

| Direction | γ, weighted by heat capacity | Thermal pressure's slope (MPa/K) | α (10⁻⁶/K) |
| --- | --- | --- | --- |
| xx | 0.952 | 2.497 | 5.39 |
| yy | 0.918 | 2.410 | 4.52 |
| zz | 0.916 | 2.403 | 5.89 |
| yz | −0.162 | −0.425 | −5.47 |
| xz | −0.048 | −0.127 | −2.64 |
| xy | 0.101 | 0.265 | 4.02 |

The first three add up to a volume coefficient of 15.8×10⁻⁶/K, and the shears are engineering strains. The tensor's principal values are 2.1, 4.3, 9.4×10⁻⁶/K. Zero-point motion alone swells the static cell by 0.66% in volume. The heat capacity at constant pressure adds T·V·α·C·α, which is 0.0106 k per atom at 300 K.

| T (K) | γ = αBV/Cv | α along a (10⁻⁶/K) | along b | along c | α volume | Volume over the static one (%) | Cp (J/(K mol of atoms)) |
| --- | --- | --- | --- | --- | --- | --- | --- |
| 30 | 0.621 | −0.23 | 0.15 | 0.69 | 0.40 | 0.656 | 0.651 |
| 40 | 0.672 | −0.09 | 0.20 | 1.06 | 0.87 | 0.657 | 1.321 |
| 50 | 0.710 | 0.18 | 0.26 | 1.40 | 1.48 | 0.658 | 2.128 |
| 75 | 0.764 | 1.04 | 0.52 | 2.22 | 3.29 | 0.664 | 4.393 |
| 100 | 0.795 | 1.83 | 0.93 | 3.08 | 5.19 | 0.674 | 6.669 |
| 125 | 0.818 | 2.52 | 1.40 | 3.90 | 7.04 | 0.689 | 8.794 |
| 150 | 0.836 | 3.13 | 1.89 | 4.65 | 8.77 | 0.709 | 10.730 |
| 200 | 0.861 | 4.13 | 2.79 | 5.93 | 11.77 | 0.761 | 13.996 |
| 250 | 0.875 | 4.84 | 3.51 | 6.94 | 14.08 | 0.826 | 16.491 |
| 300 | 0.884 | 5.34 | 4.05 | 7.71 | 15.81 | 0.901 | 18.352 |
| 350 | 0.890 | 5.69 | 4.45 | 8.31 | 17.09 | 0.983 | 19.737 |
| 400 | 0.893 | 5.94 | 4.74 | 8.76 | 18.04 | 1.071 | 20.779 |
| 450 | 0.896 | 6.12 | 4.96 | 9.11 | 18.76 | 1.163 | 21.575 |
| 500 | 0.898 | 6.26 | 5.14 | 9.38 | 19.32 | 1.258 | 22.194 |
| 600 | 0.900 | 6.45 | 5.37 | 9.76 | 20.09 | 1.456 | 23.079 |
| 700 | 0.901 | 6.56 | 5.53 | 10.02 | 20.59 | 1.659 | 23.671 |
| 800 | 0.902 | 6.64 | 5.63 | 10.19 | 20.92 | 1.867 | 24.092 |
| 900 | 0.903 | 6.70 | 5.70 | 10.31 | 21.16 | 2.077 | 24.406 |
| 1000 | 0.903 | 6.74 | 5.76 | 10.40 | 21.33 | 2.290 | 24.651 |

Under 30 K the mesh is too coarse for the few modes that count.

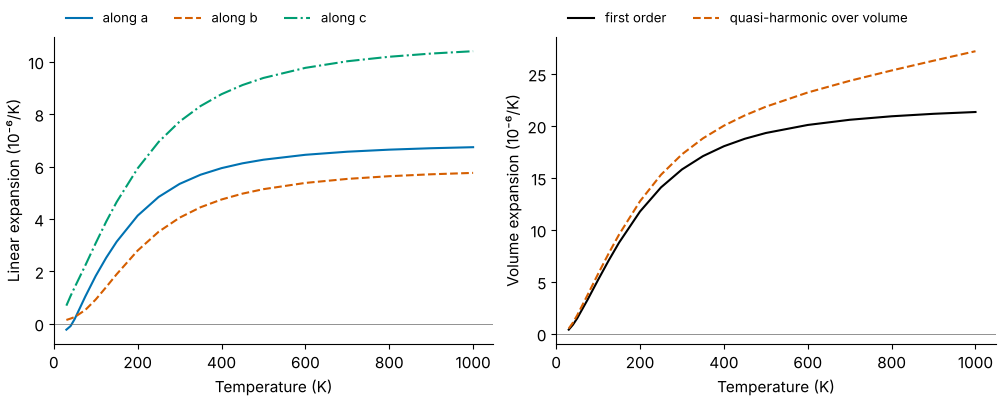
The coefficients of thermal expansion of F1, along the conventional cell's axes to first order (left) and of its volume (right). The quasi-harmonic curve ends where its least free energy leaves the volumes in the fit, or at 1,000 K.

#### The quasi-harmonic approximation over volume

At each of these volumes the cell's shape and the atoms were relaxed in the static potential, and the phonons were calculated again. Energies are in meV per atom, the static one being measured from the static minimum.

| Change (%) | Volume (Å³/atom) | Static energy | Static pressure (GPa) | Lowest mode (THz) | Mean (THz) | Phonons' free energy at 0 K | 300 K | 600 K | 900 K | In the fit |
| --- | --- | --- | --- | --- | --- | --- | --- | --- | --- | --- |
| −3.5 | 11.151 | 6.89 | 5.623 | 0.42 | 12.206 | 75.72 | 53.15 | −23.03 | −135.30 | yes |
| −2.0 | 11.325 | 2.19 | 3.098 | 0.42 | 12.030 | 74.63 | 51.69 | −25.36 | −138.61 | yes |
| −1.0 | 11.440 | 0.54 | 1.508 | 0.42 | 11.919 | 73.94 | 50.79 | −26.78 | −140.62 | yes |
| 0.0 | 11.556 | 0.00 | 0.000 | 0.41 | 11.806 | 73.24 | 49.83 | −28.33 | −142.83 | yes |
| 1.0 | 11.671 | 0.52 | −1.428 | 0.42 | 11.696 | 72.55 | 48.88 | −29.86 | −145.02 | yes |
| 2.0 | 11.787 | 2.04 | −2.778 | 0.41 | 11.585 | 71.87 | 47.91 | −31.46 | −147.31 | yes |
| 3.5 | 11.960 | 6.08 | −4.670 | 0.40 | 11.427 | 70.89 | 46.51 | −33.75 | −150.59 | yes |
| 5.0 | 12.134 | 12.08 | −6.380 | 0.40 | 11.268 | 69.90 | 45.02 | −36.26 | −154.21 | yes |
| 7.0 | 12.365 | 22.75 | −8.350 | 0.37 | 11.067 | 68.65 | 42.97 | −39.77 | −159.29 | yes |
| 9.5 | 12.654 | 39.61 | −10.265 | 0.34 | 10.875 | 67.46 | 41.20 | −42.75 | −163.61 | no |

Modes that are imaginary or under 0.1 THz are left out of the sums, and take their entropy with them. So the fit uses the longest run of volumes round the static one in which a real lowest mode keeps a third of its frequency, the share that is left out changes by under 0.05%, the cell relaxed, and the results lie on smooth curves.

The static energy is fitted by a third-order Birch–Murnaghan curve, which gives the calculated pressures within 0.09 GPa, and the phonons' free energy by a parabola, which misses it at 300 K by at most 0.043 meV per atom. Their sum F is least at the equilibrium volume. There B = V·∂²F/∂V², α = (∂s/∂V)/B with s the entropy, and Cp = Cv + T·V·B·α².

| T (K) | Volume (Å³/atom) | B (GPa) | α volume (10⁻⁶/K) | The same to first order | Cp (J/(K mol of atoms)) |
| --- | --- | --- | --- | --- | --- |
| 0 | 11.6312 | 143.3 | 0.0 | 0.0 | 0.000 |
| 50 | 11.6315 | 143.2 | 1.8 | 1.5 | 2.148 |
| 75 | 11.6321 | 143.0 | 3.7 | 3.3 | 4.430 |
| 100 | 11.6336 | 142.7 | 5.8 | 5.2 | 6.720 |
| 125 | 11.6355 | 142.3 | 7.7 | 7.0 | 8.857 |
| 150 | 11.6379 | 141.9 | 9.5 | 8.8 | 10.802 |
| 200 | 11.6446 | 141.0 | 12.8 | 11.8 | 14.078 |
| 250 | 11.6527 | 140.0 | 15.3 | 14.1 | 16.576 |
| 300 | 11.6622 | 138.9 | 17.3 | 15.8 | 18.434 |
| 350 | 11.6728 | 137.8 | 18.8 | 17.1 | 19.816 |
| 400 | 11.6843 | 136.7 | 20.0 | 18.0 | 20.855 |
| 450 | 11.6961 | 135.5 | 21.0 | 18.8 | 21.649 |
| 500 | 11.7086 | 134.4 | 21.8 | 19.3 | 22.267 |
| 600 | 11.7353 | 132.0 | 23.2 | 20.1 | 23.155 |
| 700 | 11.7632 | 129.6 | 24.3 | 20.6 | 23.756 |
| 800 | 11.7923 | 127.1 | 25.3 | 20.9 | 24.192 |
| 900 | 11.8229 | 124.6 | 26.3 | 21.2 | 24.528 |
| 1000 | 11.8545 | 122.0 | 27.2 | 21.3 | 24.802 |

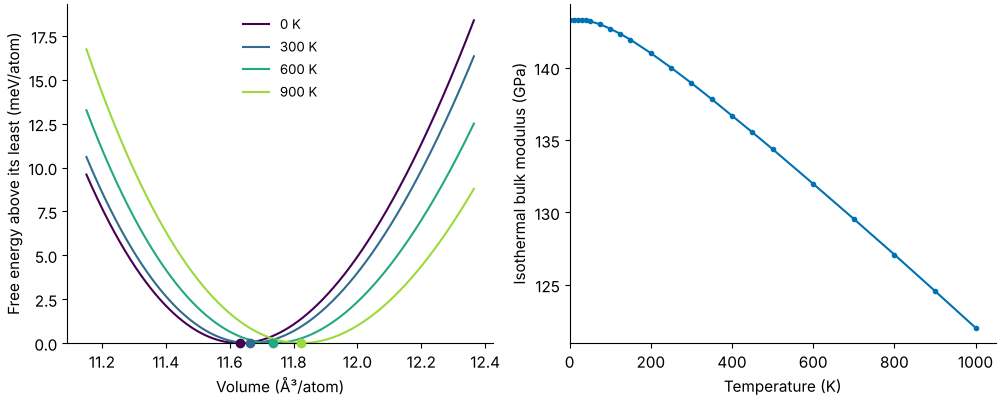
The fitted quasi-harmonic free energy of F1 against volume, each curve measured from its own lowest value, with a dot on each minimum that lies inside the range (left). The bulk modulus is the curvature at the minimum (right).

#### Error bars

The first-order calculation was repeated with a supercell of 1680 atoms, a mesh of 8×4×4 and strains of ±1.0%. Its lowest mode is 0.49 THz. At 300 K the two runs give the following.

| Run | α along a (10⁻⁶/K) | along b | along c | α volume | γ = αBV/Cv | Static B (GPa) | Cp (J/(K mol of atoms)) | Entropy (J/(K mol of atoms)) |
| --- | --- | --- | --- | --- | --- | --- | --- | --- |
| Main | 5.34 | 4.05 | 7.71 | 15.81 | 0.88 | 146.75 | 18.35 | 17.34 |
| Repeated | 5.23 | 3.85 | 8.00 | 15.83 | 0.89 | 146.75 | 18.35 | 17.34 |

The fit over volume was repeated without an outer volume.

| Fit | B (GPa) | α volume (10⁻⁶/K) |
| --- | --- | --- |
| All volumes | 138.94 | 17.27 |
| Without the smallest | 139.17 | 16.92 |
| Without the largest | 139.87 | 17.01 |

| Value | Source | Arithmetic | Change |
| --- | --- | --- | --- |
| Volume expansion, first order (10⁻⁶/K) | supercell, mesh and strain | 15.83 − 15.81 | 0.02 |
| Volume expansion, first order (10⁻⁶/K) | the two theories | 17.27 − 15.81 | 1.46 |
| Volume expansion, quasi-harmonic over volume (10⁻⁶/K) | the two theories | 15.81 − 17.27 | −1.46 |
| Volume expansion, quasi-harmonic over volume (10⁻⁶/K) | the fit's range | 16.92 − 17.27 | −0.35 |
| Grüneisen parameter, αBV/Cv | supercell, mesh and strain | 0.89 − 0.88 | 0.01 |
| Grüneisen parameter, αBV/Cv | the two theories | 1.46 × 0.0559, which is BV/Cv in 10⁶ K | 0.08 |
| Cp (J/(K mol of atoms)) | supercell, mesh and strain | 18.35 − 18.35 | 0.00 |
| Cp (J/(K mol of atoms)) | the expansion's bar | 2 × 1.46/15.81 × 0.09, which is Cp − Cv | 0.02 |
| Vibrational entropy (J/(K mol of atoms)) | supercell, mesh and strain | 17.34 − 17.34 | 0.00 |
| Static bulk modulus (GPa) | supercell, mesh and strain | 146.75 − 146.75 | 0.00 |
| Bulk modulus, quasi-harmonic over volume (GPa) | the fit's range | 139.87 − 138.94 | 0.93 |

A value's bar is the root of the sum of the squares of its changes, and at least one in the last place that is printed.

### The polymorph's values

| At 300 K | Value | Error bar | The bar covers |
| --- | --- | --- | --- |
| Volume expansion, first order (10⁻⁶/K) | 15.8 | ±1.5 | supercell, mesh and strain; the two theories |
| Volume expansion, quasi-harmonic over volume (10⁻⁶/K) | 17.3 | ±1.5 | the two theories; the fit's range |
| Grüneisen parameter, αBV/Cv | 0.88 | ±0.08 | supercell, mesh and strain; the two theories |
| Cp (J/(K mol of atoms)) | 18.35 | ±0.02 | supercell, mesh and strain; the expansion's bar |
| Vibrational entropy (J/(K mol of atoms)) | 17.34 | ±0.01 | supercell, mesh and strain |
| Static bulk modulus (GPa) | 146.7 | ±0.1 | supercell, mesh and strain |
| Bulk modulus, quasi-harmonic over volume (GPa) | 138.9 | ±0.9 | the fit's range |
| Cp (J/(g K)) | 0.465 | ±0.001 | supercell, mesh and strain; the expansion's bar |
| Debye temperature of the hot limit, from the mean square frequency (K) | 828 | not calculated | nothing |

The linear expansion of F1 at 300 K, to first order and in 10⁻⁶/K, is:

| Run | Along a | Along b | Along c | Least principal value | Middle | Greatest |
| --- | --- | --- | --- | --- | --- | --- |
| Main | 5.3 | 4.0 | 7.7 | 2.1 | 4.3 | 9.4 |
| Repeated with other settings | 5.2 | 3.8 | 8.0 | 2.0 | 4.4 | 9.4 |

No bar covers anharmonicity beyond the quasi-harmonic level or the functional's error. The potential has no spins, so magnetic order, its heat capacity and its coupling to the lattice are left out. No separate long-range electric term is added to the phonons, so the splitting of longitudinal from transverse optical modes is missing at Γ and rough near it. Values above room temperature assume that the phase survives.

## Thermal conductivity of the lattice of polymorph F1

The phonons here are calculated in the learned interatomic potential that was used for the structure search.

Phonons carry heat in two ways. Each mode travels as a particle until it is scattered, which gives κ = Σ c·v·v·τ/V from its heat capacity c, group velocity v and lifetime τ. Where branches lie closer together than their widths, heat also passes between them like a wave. That second part, the coherence, comes from the terms of the Green–Kubo formula that join two different branches at one wave vector, each weighted by a Lorentzian of their difference in frequency with the sum of their widths. It is negligible in simple crystals, but its share grows with temperature, and it can dominate in large or soft cells. Both need the modes' widths, and so the cubic part of the energy.

Polymorph F1's values are those of ordering F1-1 (P-1, 40 atoms) alone. It stands for 98% of the weight at 300 K, which is its own and that of any other orderings that weren't calculated and are assigned to it. It is periodic, so disorder among the sites isn't included.

### Polymorph F1

The structure (40 atoms in the primitive cell) is at rest in the potential, and its harmonic constants come from a supercell of 3520 atoms.

#### How anharmonic it is

Six supercells were drawn at each temperature from the harmonic phonons' own distribution of displacements, with zero-point motion and without modes under 0.3 THz. The measure is the rms of the force that the harmonic constants miss, over the rms of the whole force. The test's supercell is smaller than the phonons', and has harmonic constants of its own. Perturbation theory is taken here to be rough where that passes 0.4.

| T (K) | All atoms | O | V | Mn | Sb |
| --- | --- | --- | --- | --- | --- |
| 100 | 0.169 | 0.160 | 0.191 | 0.204 | 0.172 |
| 300 | 0.199 | 0.192 | 0.202 | 0.238 | 0.197 |
| 600 | 0.260 | 0.249 | 0.307 | 0.320 | 0.242 |

#### Third-order force constants

Each atom of the primitive cell was moved by ±0.03 Å along each axis, together with each atom within 5.18 Å of it, in a supercell of 200 atoms. That took 74,376 supercells. From the force F on a third atom, Φ = −[F(+,+) − F(+,−) − F(−,+) + F(−,−)]/(4h²), where h is the step. The constants were kept for the 51,010 ordered sets of three atoms, the first in the primitive cell, that all lie within that range of one another. They should not depend on the order of the three, and averaging over the orders changed them by 0.58%. They should also sum to zero over any one atom, since moving the whole crystal costs nothing. The cut-off breaks that rule slightly, and restoring it changed them by 1.17%.

#### Widths

A mode decays into two others, or merges with one, at a rate given by the golden rule, and its width is that rate over 2π. The sum runs over a mesh of 112 wave vectors, of which 58 are distinct, with tetrahedra for the conservation of energy. Natural isotopes add a width that doesn't depend on temperature. Widths here are full widths in THz, and a lifetime is τ = 1/(2π × width). These are the optical modes at Γ. The rule fails for a mode that is wider than its frequency, and overstates the isotopes' width in a flat branch. No separate long-range electric term is added to the phonons, so the splitting of longitudinal from transverse optical modes is missing at Γ and rough near it.

| Mode | THz | Width at 100 K | 300 K | 600 K | From isotopes | Lifetime at 300 K (ps) |
| --- | --- | --- | --- | --- | --- | --- |
| 4 | 2.33 | 0.0075 | 0.0402 | 0.0875 | 0.0000 | 3.96 |
| 5 | 2.77 | 0.0056 | 0.0293 | 0.0640 | 0.0001 | 5.42 |
| 6 | 2.89 | 0.0057 | 0.0310 | 0.0681 | 0.0001 | 5.12 |
| 7 | 3.07 | 0.0177 | 0.0890 | 0.1940 | 0.0001 | 1.79 |
| 8 | 3.25 | 0.0039 | 0.0212 | 0.0466 | 0.0001 | 7.48 |
| 9 | 3.30 | 0.0047 | 0.0283 | 0.0630 | 0.0000 | 5.63 |
| 10 | 3.36 | 0.0064 | 0.0339 | 0.0754 | 0.0001 | 4.68 |
| 11 | 3.55 | 0.0161 | 0.0746 | 0.1598 | 0.0001 | 2.13 |
| 12 | 3.82 | 0.0086 | 0.0466 | 0.1038 | 0.0001 | 3.41 |
| 13 | 3.97 | 0.0183 | 0.0851 | 0.1820 | 0.0000 | 1.87 |
| 14 | 4.43 | 0.0116 | 0.0604 | 0.1343 | 0.0001 | 2.63 |
| 15 | 4.64 | 0.0254 | 0.1167 | 0.2520 | 0.0001 | 1.36 |
| 16 | 4.74 | 0.0121 | 0.0584 | 0.1281 | 0.0003 | 2.71 |
| 17 | 4.78 | 0.0170 | 0.0900 | 0.1966 | 0.0000 | 1.77 |
| 18 | 4.98 | 0.0144 | 0.0710 | 0.1550 | 0.0001 | 2.24 |
| 19 | 5.02 | 0.0158 | 0.0750 | 0.1634 | 0.0002 | 2.12 |
| 20 | 5.04 | 0.0138 | 0.0709 | 0.1578 | 0.0000 | 2.24 |
| 21 | 5.53 | 0.0169 | 0.0736 | 0.1608 | 0.0001 | 2.16 |
| 22 | 5.64 | 0.0117 | 0.0608 | 0.1362 | 0.0003 | 2.61 |
| 23 | 5.68 | 0.0108 | 0.0509 | 0.1118 | 0.0001 | 3.12 |
| 24 | 5.85 | 0.0172 | 0.0799 | 0.1737 | 0.0001 | 1.99 |
| 25 | 5.90 | 0.0127 | 0.0623 | 0.1386 | 0.0001 | 2.55 |
| 26 | 6.04 | 0.0126 | 0.0610 | 0.1363 | 0.0002 | 2.60 |
| 27 | 6.05 | 0.0102 | 0.0475 | 0.1058 | 0.0002 | 3.33 |
| 28 | 6.21 | 0.0102 | 0.0497 | 0.1093 | 0.0002 | 3.19 |
| 29 | 6.22 | 0.0196 | 0.0841 | 0.1826 | 0.0002 | 1.89 |
| 30 | 6.57 | 0.0175 | 0.0855 | 0.1897 | 0.0002 | 1.86 |
| 31 | 6.59 | 0.0420 | 0.1636 | 0.3504 | 0.0003 | 0.971 |
| 32 | 6.82 | 0.0246 | 0.0902 | 0.1909 | 0.0002 | 1.76 |
| 33 | 6.93 | 0.0256 | 0.1017 | 0.2187 | 0.0003 | 1.56 |
| 34 | 7.03 | 0.0232 | 0.0905 | 0.1959 | 0.0001 | 1.76 |
| 35 | 7.05 | 0.0197 | 0.0765 | 0.1650 | 0.0002 | 2.08 |
| 36 | 7.17 | 0.0415 | 0.1478 | 0.3109 | 0.0002 | 1.08 |
| 37 | 7.26 | 0.0335 | 0.1330 | 0.2849 | 0.0004 | 1.19 |
| 38 | 7.52 | 0.0276 | 0.0976 | 0.2072 | 0.0006 | 1.62 |
| 39 | 7.62 | 0.0487 | 0.1782 | 0.3767 | 0.0000 | 0.893 |
| 40 | 7.93 | 0.0175 | 0.0793 | 0.1762 | 0.0003 | 2.00 |
| 41 | 7.99 | 0.0466 | 0.1610 | 0.3377 | 0.0004 | 0.986 |
| 42 | 8.06 | 0.0421 | 0.1353 | 0.2801 | 0.0004 | 1.17 |
| 43 | 8.17 | 0.0401 | 0.1360 | 0.2858 | 0.0004 | 1.17 |
| 44 | 8.35 | 0.0298 | 0.1062 | 0.2252 | 0.0005 | 1.49 |
| 45 | 8.59 | 0.0246 | 0.0980 | 0.2124 | 0.0005 | 1.62 |
| 46 | 8.59 | 0.0420 | 0.1490 | 0.3180 | 0.0006 | 1.06 |
| 47 | 8.65 | 0.0321 | 0.1180 | 0.2542 | 0.0003 | 1.35 |
| 48 | 8.83 | 0.0322 | 0.1086 | 0.2302 | 0.0009 | 1.45 |
| 49 | 8.87 | 0.0261 | 0.0943 | 0.2014 | 0.0006 | 1.68 |
| 50 | 8.92 | 0.0633 | 0.2430 | 0.5187 | 0.0007 | 0.653 |
| 51 | 9.06 | 0.0345 | 0.1216 | 0.2589 | 0.0007 | 1.30 |
| 52 | 9.12 | 0.0244 | 0.0880 | 0.1881 | 0.0008 | 1.79 |
| 53 | 9.26 | 0.0292 | 0.1013 | 0.2155 | 0.0007 | 1.56 |
| 54 | 9.45 | 0.0555 | 0.1832 | 0.3831 | 0.0012 | 0.863 |
| 55 | 9.50 | 0.0418 | 0.1358 | 0.2851 | 0.0003 | 1.17 |
| 56 | 9.82 | 0.0407 | 0.1522 | 0.3280 | 0.0006 | 1.04 |
| 57 | 9.95 | 0.0673 | 0.2268 | 0.4770 | 0.0003 | 0.701 |
| 58 | 10.26 | 0.0621 | 0.1933 | 0.4020 | 0.0006 | 0.821 |
| 59 | 10.55 | 0.0443 | 0.1379 | 0.2896 | 0.0011 | 1.14 |
| 60 | 10.62 | 0.0497 | 0.1496 | 0.3097 | 0.0005 | 1.06 |
| 61 | 10.68 | 0.0383 | 0.1186 | 0.2498 | 0.0011 | 1.33 |
| 62 | 10.74 | 0.0743 | 0.2266 | 0.4705 | 0.0009 | 0.700 |
| 63 | 11.17 | 0.0364 | 0.1264 | 0.2732 | 0.0018 | 1.24 |
| 64 | 11.18 | 0.0769 | 0.2323 | 0.4842 | 0.0016 | 0.680 |
| 65 | 11.57 | 0.0674 | 0.1967 | 0.4053 | 0.0015 | 0.803 |
| 66 | 11.61 | 0.0835 | 0.2352 | 0.4819 | 0.0002 | 0.676 |
| 67 | 11.91 | 0.0997 | 0.2764 | 0.5679 | 0.0016 | 0.572 |
| 68 | 12.36 | 0.0647 | 0.1710 | 0.3491 | 0.0028 | 0.916 |
| 69 | 12.58 | 0.1147 | 0.2970 | 0.6033 | 0.0048 | 0.527 |
| 70 | 12.70 | 0.0912 | 0.2426 | 0.4961 | 0.0011 | 0.653 |
| 71 | 12.81 | 0.0827 | 0.2211 | 0.4536 | 0.0037 | 0.708 |
| 72 | 12.85 | 0.1050 | 0.2590 | 0.5211 | 0.0055 | 0.602 |
| 73 | 12.90 | 0.1128 | 0.2929 | 0.5943 | 0.0014 | 0.541 |
| 74 | 13.84 | 0.0963 | 0.2438 | 0.4944 | 0.0007 | 0.651 |
| 75 | 13.90 | 0.1037 | 0.2790 | 0.5679 | 0.0026 | 0.565 |
| 76 | 14.34 | 0.0865 | 0.2217 | 0.4490 | 0.0001 | 0.718 |
| 77 | 14.37 | 0.0887 | 0.2203 | 0.4423 | 0.0000 | 0.722 |
| 78 | 14.74 | 0.0920 | 0.2287 | 0.4602 | 0.0027 | 0.688 |
| 79 | 14.88 | 0.0940 | 0.2225 | 0.4443 | 0.0009 | 0.712 |
| 80 | 15.13 | 0.0924 | 0.2270 | 0.4551 | 0.0020 | 0.695 |
| 81 | 15.48 | 0.1003 | 0.2602 | 0.5276 | 0.0031 | 0.605 |
| 82 | 15.50 | 0.0949 | 0.2208 | 0.4344 | 0.0045 | 0.706 |
| 83 | 15.93 | 0.0817 | 0.1872 | 0.3698 | 0.0023 | 0.840 |
| 84 | 16.01 | 0.0927 | 0.2483 | 0.5061 | 0.0022 | 0.635 |
| 85 | 16.04 | 0.0953 | 0.2074 | 0.4051 | 0.0038 | 0.754 |
| 86 | 16.28 | 0.0869 | 0.2028 | 0.4027 | 0.0062 | 0.762 |
| 87 | 16.37 | 0.0819 | 0.2081 | 0.4192 | 0.0048 | 0.748 |
| 88 | 16.48 | 0.1255 | 0.2763 | 0.5385 | 0.0011 | 0.574 |
| 89 | 16.57 | 0.0965 | 0.2214 | 0.4370 | 0.0029 | 0.709 |
| 90 | 16.69 | 0.0891 | 0.2108 | 0.4185 | 0.0071 | 0.730 |
| 91 | 16.78 | 0.0840 | 0.1964 | 0.3906 | 0.0035 | 0.796 |
| 92 | 16.92 | 0.0808 | 0.1993 | 0.3968 | 0.0035 | 0.785 |
| 93 | 17.08 | 0.0933 | 0.2108 | 0.4132 | 0.0028 | 0.745 |
| 94 | 17.19 | 0.0886 | 0.2097 | 0.4155 | 0.0035 | 0.746 |
| 95 | 17.64 | 0.1080 | 0.2243 | 0.4303 | 0.0021 | 0.703 |
| 96 | 17.77 | 0.1023 | 0.2330 | 0.4580 | 0.0026 | 0.676 |
| 97 | 18.12 | 0.1298 | 0.2685 | 0.5134 | 0.0029 | 0.587 |
| 98 | 18.15 | 0.1851 | 0.3604 | 0.6805 | 0.0036 | 0.437 |
| 99 | 18.36 | 0.1507 | 0.2977 | 0.5644 | 0.0053 | 0.525 |
| 100 | 18.52 | 0.1647 | 0.3160 | 0.5930 | 0.0017 | 0.501 |
| 101 | 18.85 | 0.0947 | 0.2043 | 0.3940 | 0.0016 | 0.773 |
| 102 | 19.12 | 0.0758 | 0.1542 | 0.2921 | 0.0034 | 1.01 |
| 103 | 19.39 | 0.1501 | 0.3004 | 0.5683 | 0.0006 | 0.529 |
| 104 | 19.93 | 0.1358 | 0.2549 | 0.4722 | 0.0025 | 0.618 |
| 105 | 20.19 | 0.1777 | 0.3272 | 0.5995 | 0.0283 | 0.448 |
| 106 | 20.26 | 0.1400 | 0.2560 | 0.4683 | 0.0319 | 0.553 |
| 107 | 20.30 | 0.1596 | 0.2928 | 0.5390 | 0.0001 | 0.543 |
| 108 | 21.19 | 0.1680 | 0.2916 | 0.5273 | 0.0093 | 0.529 |
| 109 | 21.28 | 0.1726 | 0.3025 | 0.5477 | 0.0006 | 0.525 |
| 110 | 21.48 | 0.1612 | 0.2714 | 0.4868 | 0.0044 | 0.577 |
| 111 | 21.60 | 0.1985 | 0.3421 | 0.6166 | 0.0117 | 0.450 |
| 112 | 21.65 | 0.1888 | 0.3218 | 0.5783 | 0.0083 | 0.482 |
| 113 | 22.26 | 0.1391 | 0.2239 | 0.3956 | 0.0017 | 0.705 |
| 114 | 22.26 | 0.1867 | 0.3152 | 0.5625 | 0.0136 | 0.484 |
| 115 | 22.52 | 0.1651 | 0.2681 | 0.4742 | 0.0106 | 0.571 |
| 116 | 22.74 | 0.1861 | 0.3065 | 0.5437 | 0.0088 | 0.505 |
| 117 | 23.30 | 0.1990 | 0.3201 | 0.5636 | 0.0098 | 0.482 |
| 118 | 23.51 | 0.2068 | 0.3330 | 0.5860 | 0.0039 | 0.472 |
| 119 | 24.90 | 0.2165 | 0.3039 | 0.5124 | 0.0308 | 0.476 |
| 120 | 25.21 | 0.2296 | 0.3145 | 0.5254 | 0.0000 | 0.506 |

Over the whole mesh at 300 K, with the branches numbered by frequency and the means weighted by heat capacity:

| Branch | Mean THz | Heat capacity (kJ/(m³ K)) | Mean speed (km/s) | Mean width (THz) | Particle conductivity (mW/(m K)) |
| --- | --- | --- | --- | --- | --- |
| 1 | 1.79 | 29.4 | 2.043 | 0.0248 | 484.1 |
| 2 | 2.01 | 29.3 | 1.994 | 0.0247 | 644.8 |
| 3 | 2.39 | 29.2 | 1.749 | 0.0310 | 550.2 |
| 4 | 2.59 | 29.4 | 1.247 | 0.0315 | 139.2 |
| 5 | 2.81 | 29.4 | 1.193 | 0.0339 | 98.8 |
| 6 | 2.99 | 29.3 | 1.301 | 0.0348 | 118.7 |
| 7 | 3.17 | 29.2 | 1.107 | 0.0334 | 78.2 |
| 8 | 3.37 | 29.2 | 1.094 | 0.0373 | 66.0 |
| 9 | 3.55 | 29.1 | 1.040 | 0.0408 | 69.3 |
| 10 | 3.69 | 29.0 | 0.832 | 0.0441 | 37.6 |
| 11 | 3.83 | 29.0 | 0.874 | 0.0523 | 37.9 |
| 12 | 3.96 | 28.9 | 0.698 | 0.0569 | 21.9 |
| 13 | 4.13 | 28.8 | 0.794 | 0.0574 | 22.1 |
| 14 | 4.29 | 28.7 | 0.827 | 0.0592 | 24.6 |
| 15 | 4.42 | 28.7 | 0.760 | 0.0605 | 18.5 |
| 16 | 4.55 | 28.6 | 0.664 | 0.0669 | 13.4 |
| 17 | 4.66 | 28.5 | 0.676 | 0.0679 | 13.1 |
| 18 | 4.79 | 28.4 | 0.714 | 0.0658 | 17.0 |
| 19 | 4.91 | 28.4 | 0.752 | 0.0665 | 18.1 |
| 20 | 5.04 | 28.3 | 0.679 | 0.0614 | 15.1 |
| 21 | 5.19 | 28.2 | 0.783 | 0.0613 | 19.1 |
| 22 | 5.33 | 28.1 | 0.822 | 0.0623 | 19.6 |
| 23 | 5.49 | 28.0 | 0.861 | 0.0677 | 19.6 |
| 24 | 5.68 | 27.9 | 0.710 | 0.0699 | 14.0 |
| 25 | 5.80 | 27.8 | 0.747 | 0.0682 | 16.3 |
| 26 | 5.96 | 27.7 | 0.705 | 0.0675 | 13.6 |
| 27 | 6.10 | 27.6 | 0.623 | 0.0726 | 9.6 |
| 28 | 6.21 | 27.5 | 0.604 | 0.0815 | 8.5 |
| 29 | 6.35 | 27.4 | 0.764 | 0.0801 | 12.8 |
| 30 | 6.46 | 27.3 | 0.601 | 0.0863 | 7.4 |
| 31 | 6.60 | 27.2 | 0.726 | 0.0852 | 11.1 |
| 32 | 6.73 | 27.1 | 0.646 | 0.0875 | 8.4 |
| 33 | 6.86 | 27.0 | 0.651 | 0.0969 | 8.1 |
| 34 | 7.00 | 26.9 | 0.819 | 0.0999 | 12.2 |
| 35 | 7.14 | 26.8 | 0.702 | 0.1017 | 9.2 |
| 36 | 7.28 | 26.7 | 0.621 | 0.1062 | 6.8 |
| 37 | 7.42 | 26.6 | 0.698 | 0.1087 | 8.6 |
| 38 | 7.55 | 26.5 | 0.735 | 0.1076 | 8.5 |
| 39 | 7.70 | 26.4 | 0.728 | 0.1257 | 7.1 |
| 40 | 7.84 | 26.2 | 0.648 | 0.1197 | 6.1 |
| 41 | 7.95 | 26.1 | 0.645 | 0.1212 | 5.9 |
| 42 | 8.06 | 26.1 | 0.604 | 0.1137 | 5.6 |
| 43 | 8.18 | 25.9 | 0.648 | 0.1264 | 6.4 |
| 44 | 8.29 | 25.8 | 0.718 | 0.1330 | 6.6 |
| 45 | 8.43 | 25.7 | 0.779 | 0.1401 | 7.3 |
| 46 | 8.57 | 25.6 | 0.750 | 0.1377 | 7.3 |
| 47 | 8.70 | 25.5 | 0.699 | 0.1406 | 6.1 |
| 48 | 8.82 | 25.4 | 0.642 | 0.1453 | 5.0 |
| 49 | 8.94 | 25.3 | 0.648 | 0.1513 | 5.2 |
| 50 | 9.06 | 25.1 | 0.640 | 0.1404 | 4.8 |
| 51 | 9.16 | 25.0 | 0.538 | 0.1506 | 3.4 |
| 52 | 9.28 | 24.9 | 0.571 | 0.1436 | 3.9 |
| 53 | 9.41 | 24.8 | 0.527 | 0.1401 | 3.2 |
| 54 | 9.56 | 24.7 | 0.662 | 0.1424 | 5.2 |
| 55 | 9.71 | 24.5 | 0.633 | 0.1480 | 4.6 |
| 56 | 9.86 | 24.4 | 0.510 | 0.1533 | 2.7 |
| 57 | 9.99 | 24.2 | 0.526 | 0.1595 | 2.7 |
| 58 | 10.15 | 24.1 | 0.621 | 0.1585 | 4.1 |
| 59 | 10.31 | 23.9 | 0.678 | 0.1662 | 4.2 |
| 60 | 10.47 | 23.8 | 0.497 | 0.1448 | 2.8 |
| 61 | 10.62 | 23.6 | 0.544 | 0.1848 | 2.5 |
| 62 | 10.79 | 23.4 | 0.672 | 0.1848 | 3.6 |
| 63 | 11.02 | 23.2 | 0.557 | 0.1806 | 2.7 |
| 64 | 11.19 | 23.0 | 0.449 | 0.1547 | 2.2 |
| 65 | 11.50 | 22.7 | 0.525 | 0.2233 | 2.0 |
| 66 | 11.83 | 22.3 | 0.557 | 0.2898 | 1.6 |
| 67 | 12.12 | 22.0 | 0.519 | 0.2498 | 1.7 |
| 68 | 12.34 | 21.8 | 0.322 | 0.2216 | 0.6 |
| 69 | 12.55 | 21.6 | 0.320 | 0.2844 | 0.5 |
| 70 | 12.77 | 21.3 | 0.290 | 0.2270 | 0.5 |
| 71 | 12.94 | 21.2 | 0.360 | 0.2739 | 0.7 |
| 72 | 13.06 | 21.0 | 0.404 | 0.2899 | 0.8 |
| 73 | 13.29 | 20.8 | 0.650 | 0.2439 | 2.7 |
| 74 | 13.71 | 20.3 | 0.297 | 0.2937 | 0.4 |
| 75 | 14.02 | 20.0 | 0.430 | 0.2465 | 0.9 |
| 76 | 14.24 | 19.7 | 0.330 | 0.2288 | 0.6 |
| 77 | 14.62 | 19.3 | 0.511 | 0.2075 | 1.8 |
| 78 | 14.87 | 19.0 | 0.615 | 0.2287 | 2.0 |
| 79 | 15.08 | 18.8 | 0.626 | 0.2268 | 2.2 |
| 80 | 15.30 | 18.6 | 0.633 | 0.2363 | 2.0 |
| 81 | 15.48 | 18.4 | 0.447 | 0.2439 | 1.1 |
| 82 | 15.62 | 18.2 | 0.554 | 0.2414 | 1.5 |
| 83 | 15.76 | 18.0 | 0.506 | 0.2491 | 1.3 |
| 84 | 15.96 | 17.8 | 0.672 | 0.2237 | 2.2 |
| 85 | 16.10 | 17.7 | 0.684 | 0.2157 | 2.4 |
| 86 | 16.28 | 17.5 | 0.583 | 0.2106 | 1.8 |
| 87 | 16.41 | 17.3 | 0.504 | 0.2076 | 1.4 |
| 88 | 16.54 | 17.2 | 0.542 | 0.2060 | 1.5 |
| 89 | 16.71 | 17.0 | 0.513 | 0.2184 | 1.5 |
| 90 | 16.84 | 16.9 | 0.588 | 0.2147 | 1.9 |
| 91 | 16.99 | 16.7 | 0.599 | 0.2216 | 1.8 |
| 92 | 17.14 | 16.5 | 0.615 | 0.2222 | 1.9 |
| 93 | 17.29 | 16.4 | 0.692 | 0.2271 | 2.2 |
| 94 | 17.49 | 16.2 | 0.779 | 0.2341 | 2.7 |
| 95 | 17.72 | 15.9 | 0.546 | 0.2448 | 1.3 |
| 96 | 17.91 | 15.7 | 0.657 | 0.2899 | 1.7 |
| 97 | 18.12 | 15.5 | 0.644 | 0.2757 | 1.6 |
| 98 | 18.31 | 15.3 | 0.566 | 0.2674 | 1.3 |
| 99 | 18.49 | 15.1 | 0.745 | 0.2781 | 2.0 |
| 100 | 18.74 | 14.8 | 0.814 | 0.2908 | 2.2 |
| 101 | 19.03 | 14.5 | 0.796 | 0.2596 | 2.2 |
| 102 | 19.27 | 14.3 | 0.809 | 0.2500 | 2.4 |
| 103 | 19.54 | 14.0 | 0.764 | 0.2544 | 2.0 |
| 104 | 19.88 | 13.7 | 0.584 | 0.2682 | 1.1 |
| 105 | 20.09 | 13.5 | 0.467 | 0.2834 | 0.8 |
| 106 | 20.22 | 13.3 | 0.325 | 0.2887 | 0.4 |
| 107 | 20.47 | 13.1 | 0.565 | 0.3831 | 1.0 |
| 108 | 21.14 | 12.4 | 0.468 | 0.3058 | 0.6 |
| 109 | 21.35 | 12.2 | 0.378 | 0.2878 | 0.4 |
| 110 | 21.55 | 12.1 | 0.414 | 0.2952 | 0.5 |
| 111 | 21.71 | 11.9 | 0.473 | 0.2980 | 0.6 |
| 112 | 21.84 | 11.8 | 0.357 | 0.3155 | 0.3 |
| 113 | 22.10 | 11.5 | 0.420 | 0.2955 | 0.4 |
| 114 | 22.30 | 11.4 | 0.452 | 0.2984 | 0.5 |
| 115 | 22.59 | 11.1 | 0.384 | 0.2741 | 0.4 |
| 116 | 22.79 | 10.9 | 0.474 | 0.2820 | 0.5 |
| 117 | 23.12 | 10.6 | 0.458 | 0.3312 | 0.4 |
| 118 | 23.29 | 10.5 | 0.538 | 0.2988 | 0.6 |
| 119 | 24.86 | 9.2 | 0.193 | 0.3513 | 0.1 |
| 120 | 25.31 | 8.8 | 0.404 | 0.3399 | 0.4 |

The heat capacity comes to 2.62 MJ/(m³ K), and the last column to 2.90 W/(m K). The mean mode moves at 0.70 km/s and has a width of 0.15 THz, against a mean spacing between branches of 25.61/120 = 0.21 THz. Weighted by the particle conductivity, the median speed is 2.68 km/s, the median lifetime 7.8 ps and the median mean free path 19 nm.

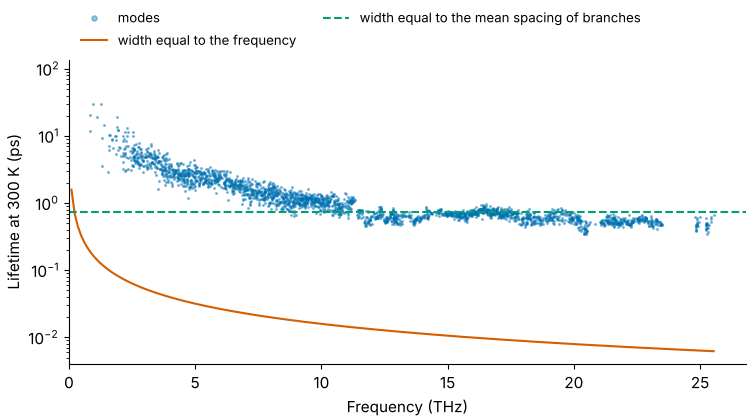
The lifetimes at 300 K of 2,500 modes of F1, picked at random from the mesh's distinct wave vectors. Modes below the dashed line overlap their neighbours, as do some above it where branches crowd. Below the solid line a mode would hardly oscillate, and none of those drawn lies there.

#### The conductivity

Conductivities are in W/(m K). x, y and z are the Cartesian axes in which the conventional cell's unit vectors are a = (1.000, −0.010, 0.006), b = (−0.109, 0.994, 0.009), c = (−0.063, −0.339, 0.939).

| T (K) | xx | yy | zz | yz | xz | xy | Mean as particles | Mean between branches | Mean in total | Width ÷ frequency, capped at 100%, mean by heat capacity |
| --- | --- | --- | --- | --- | --- | --- | --- | --- | --- | --- |
| 50 | 46.368 | 37.011 | 38.340 | 2.488 | 6.121 | 1.434 | 40.558 | 0.015 | 40.573 | 0.1% |
| 100 | 14.280 | 11.443 | 11.517 | 0.792 | 1.545 | 0.338 | 12.295 | 0.118 | 12.413 | 0.3% |
| 150 | 8.112 | 6.584 | 6.545 | 0.444 | 0.791 | 0.215 | 6.830 | 0.250 | 7.080 | 0.6% |
| 200 | 5.758 | 4.750 | 4.673 | 0.302 | 0.517 | 0.169 | 4.691 | 0.369 | 5.061 | 0.9% |
| 300 | 3.848 | 3.283 | 3.175 | 0.182 | 0.300 | 0.125 | 2.895 | 0.540 | 3.435 | 1.4% |
| 400 | 3.036 | 2.667 | 2.550 | 0.131 | 0.211 | 0.102 | 2.106 | 0.645 | 2.751 | 2.0% |
| 500 | 2.584 | 2.326 | 2.208 | 0.102 | 0.164 | 0.087 | 1.660 | 0.713 | 2.373 | 2.5% |
| 600 | 2.295 | 2.107 | 1.990 | 0.084 | 0.135 | 0.076 | 1.372 | 0.759 | 2.131 | 3.0% |
| 750 | 2.014 | 1.894 | 1.780 | 0.066 | 0.107 | 0.064 | 1.090 | 0.805 | 1.896 | 3.7% |
| 900 | 1.830 | 1.753 | 1.643 | 0.054 | 0.089 | 0.055 | 0.905 | 0.836 | 1.742 | 4.5% |

At 300 K the principal values are 3.00, 3.30 and 4.01, and the terms between branches give 16% of the mean. From 300 to 600 K the mean goes as T to the power −0.69, where particles with a classical heat capacity would give −1. The value at 50 K hangs on few modes, and is the least sure.

With the heat capacity C, the mean conductivity gives the diffusivity κ/C, which sets how fast a change of temperature spreads, and the effusivity √(κC), which sets how much heat a surface takes up.

| T (K) | κ (W/(m K)) | C (MJ/(m³ K)) | Diffusivity (mm²/s) | Effusivity (W √s/(m² K)) |
| --- | --- | --- | --- | --- |
| 100 | 12.4 | 0.957 | 13.0 | 3450 |
| 300 | 3.44 | 2.62 | 1.31 | 3000 |
| 600 | 2.13 | 3.28 | 0.651 | 2640 |

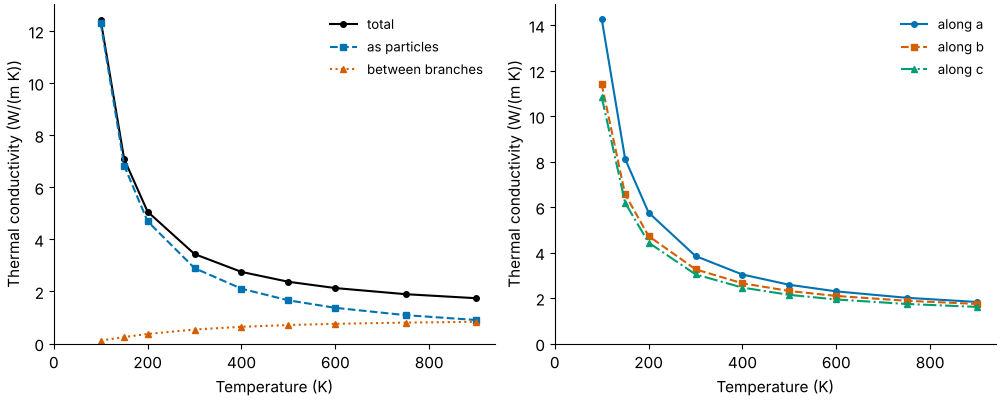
The lattice's thermal conductivity of F1, from the first run (on a mesh, with Lorentzian lines), as the mean over directions with its two parts (left), and in total along the conventional cell's axes (right).

#### Which phonons carry it

| Frequency (THz) | Particle conductivity at 300 K (mW/(m K)) |
| --- | --- |
| 0.00 to 1.28 | 477.9 |
| 1.28 to 2.56 | 1316.4 |
| 2.56 to 3.85 | 521.3 |
| 3.85 to 5.13 | 174.3 |
| 5.13 to 6.41 | 131.1 |
| 6.41 to 7.69 | 83.9 |
| 7.69 to 8.97 | 63.4 |
| 8.97 to 10.26 | 37.3 |
| 10.26 to 11.54 | 19.1 |
| 11.54 to 12.82 | 5.5 |
| 12.82 to 14.10 | 5.2 |
| 14.10 to 15.38 | 8.6 |
| 15.38 to 16.66 | 13.9 |
| 16.66 to 17.95 | 14.2 |
| 17.95 to 19.23 | 10.9 |
| 19.23 to 20.51 | 6.3 |
| 20.51 to 21.79 | 2.4 |
| 21.79 to 23.07 | 2.5 |
| 23.07 to 24.36 | 0.8 |
| 24.36 to 25.64 | 0.4 |

| Mean free path up to (nm) | Share of the particle conductivity |
| --- | --- |
| 0.48 | 1.3% |
| 0.96 | 4.7% |
| 1.9 | 10.9% |
| 3.9 | 19.5% |
| 7.7 | 29.7% |
| 15 | 44.4% |
| 31 | 57.9% |
| 62 | 71.0% |
| 124 | 95.4% |

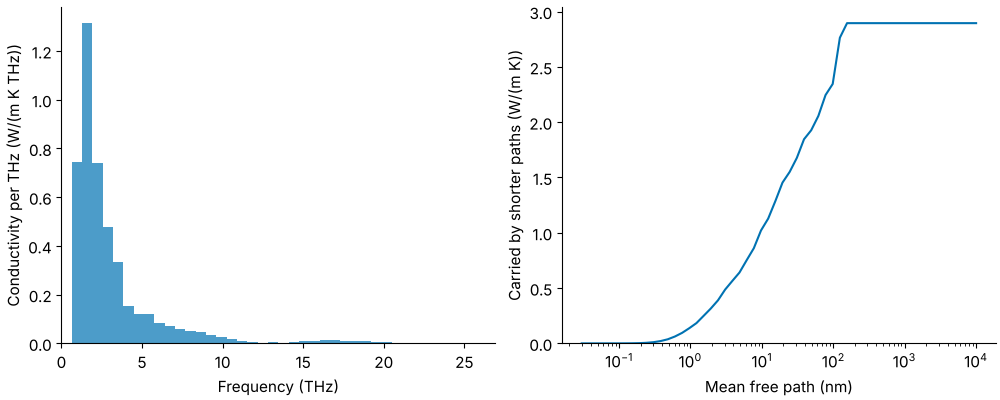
Which phonons of F1 carry the particle part of the conductivity at 300 K, by frequency (left) and accumulated over mean free path (right). Half of it comes from under 2.1 THz, and half from paths shorter than 19 nm.

Walls a distance L apart add a rate of about v/L to each mode. This is the mean conductivity with them, taking the terms between branches as unchanged, beside that of an isotopically pure crystal.

| T (K) | Large crystal | L = 10 nm | L = 30 nm | L = 100 nm | L = 1,000 nm | No isotopes |
| --- | --- | --- | --- | --- | --- | --- |
| 100 | 12.4 | 1.71 | 3.27 | 5.69 | 10.4 | 12.5 |
| 300 | 3.44 | 1.69 | 2.22 | 2.77 | 3.33 | 3.44 |
| 600 | 2.13 | 1.50 | 1.75 | 1.95 | 2.11 | 2.13 |

#### Convergence

At 300 K, as means over directions in W/(m K):

| Run | Wave vectors | Range of the constants (Å) | As particles | Between branches | Total |
| --- | --- | --- | --- | --- | --- |
| Main | 112 | 5.18 | 2.895 | 0.540 | 3.435 |
| Coarser mesh | 45 | 5.18 | 2.381 | 0.541 | 2.922 |
| Coarser mesh and shorter range | 45 | 4.23 | 2.451 | 0.540 | 2.990 |

The runs' differences give an error bar on the mean at 300 K. Where the finer mesh gives more, what a mesh misses is taken to go as its spacing.

| Source | Arithmetic | Change (W/(m K)) |
| --- | --- | --- |
| Mesh, carried on to an endless one | (3.435 − 2.922)/(∛(112/45) − 1) | 1.444 |
| Range of the constants | 2.990 − 2.922 | 0.068 |

The root of the sum of their squares is 1.446 W/(m K).

A finite mesh misses the longest sound waves, and relaxation times treat collisions that keep the crystal momentum as if they resisted the flow. Both tend to make the value too low, and leaving out four-phonon scattering and defects makes it too high.

### The polymorph's values

At 300 K the mean is 3.4 ± 1.4 W/(m K). That bar is the mean's alone, and covers the mesh and the range of the third-order constants, but those constants weren't tested against DFT for F1. It doesn't cover the harmonic supercell's size, four-phonon scattering, the shift of frequencies with temperature or defects, which may matter more.

At 300 K F1 conducts 3.85, 3.27 and 3.04 W/(m K) along its conventional axes a, b and c. Half of its particle part comes from mean free paths under 19 nm, and grains of 30 nm would bring the mean down to 2.22 W/(m K).

In F1 a coarser mesh changes the value at 300 K by −15%, so it isn't converged to better than that. The potential has no spins, so magnetic order, its heat capacity and its coupling to the lattice are left out. No separate long-range electric term is added to the phonons, so the splitting of longitudinal from transverse optical modes is missing at Γ and rough near it. The values are for a perfect crystal, and assume that the phase survives at each temperature.



## Inelastic neutron scattering of polymorph F1

The phonons here are calculated in the learned interatomic potential that was used for the structure search.

A neutron that creates a phonon loses that phonon's energy, so the scattering at each momentum transfer Q maps the spectrum. For one mode of angular frequency ω and eigenvector e, the strength is |Σ b·exp(−Q·U·Q/2)·(Q·e)/√m|²·(n + 1)·ħ/(2ω). Σ runs over the primitive cell's N atoms, b is the natural element's coherent scattering length in pymatgen's table, U the atom's mean square displacement, m its mass and n the mode's occupation. The dynamical matrix is taken at Q with the atoms' positions in its phases, so e already holds the phase factor through which the atoms interfere. S(Q, E) is the sum of the strengths in an energy bin, averaged over the directions of Q, and divided by N and by the bin's width. Modes under 0.1 THz are left out.

Polymorph F1's values are those of ordering F1-1 (P-1, 40 atoms) alone. It stands for 98% of the weight at 300 K, which is its own and that of any other orderings that weren't calculated and are assigned to it. It is periodic, so disorder among the sites isn't included.

### Polymorph F1

The phonons are the learned potential's, from a supercell of 3520 atoms. In each of 40 shells of Q, 0.25 1/Å thick, 100 vectors were drawn at random. The table gives S(Q, E) in thousandths of fm² per meV and atom, averaged over ranges of Q in 1/Å. Empty rows are skipped. Below the optical modes the scattering comes from few of the vectors, and is the least sure. Warming fills the low modes, but its thermal factor also weakens every one-phonon line, so the warm spectrum can lie under the cold one at high energies.

| Energy (meV) | 20 K, Q 0 to 2 | 20 K, Q 2 to 4 | 20 K, Q 4 to 6 | 20 K, Q 6 to 8 | 20 K, Q 8 to 10 | 300 K, Q 2 to 10 |
| --- | --- | --- | --- | --- | --- | --- |
| 0.0 to 2.6 | 0.1 | 1.4 | 2.2 | 3.0 | 3.3 | 20.2 |
| 2.6 to 5.2 | 0.1 | 1.9 | 8.9 | 13.7 | 19.8 | 59.3 |
| 5.2 to 7.9 | 0.4 | 4.2 | 11.6 | 27.0 | 28.0 | 63.9 |
| 7.9 to 10.5 | 0.6 | 7.7 | 23.1 | 40.7 | 58.8 | 89.7 |
| 10.5 to 13.1 | 0.9 | 10.8 | 28.7 | 51.5 | 82.6 | 97.9 |
| 13.1 to 15.7 | 0.7 | 9.1 | 23.9 | 45.2 | 67.2 | 70.0 |
| 15.7 to 18.4 | 0.8 | 9.9 | 23.8 | 47.1 | 70.2 | 63.8 |
| 18.4 to 21.0 | 0.9 | 9.7 | 26.8 | 50.5 | 74.0 | 61.3 |
| 21.0 to 23.6 | 0.7 | 9.2 | 23.0 | 41.9 | 58.5 | 46.6 |
| 23.6 to 26.2 | 0.8 | 11.2 | 29.3 | 53.2 | 80.1 | 56.4 |
| 26.2 to 28.9 | 0.9 | 11.8 | 32.2 | 52.6 | 79.4 | 54.1 |
| 28.9 to 31.5 | 0.8 | 10.7 | 28.3 | 49.2 | 70.9 | 46.7 |
| 31.5 to 34.1 | 1.1 | 11.8 | 31.0 | 56.3 | 76.9 | 49.5 |
| 34.1 to 36.7 | 1.1 | 9.9 | 26.3 | 48.4 | 69.5 | 42.0 |
| 36.7 to 39.3 | 1.3 | 11.0 | 27.6 | 50.6 | 74.5 | 43.1 |
| 39.3 to 42.0 | 1.2 | 8.9 | 23.4 | 43.4 | 67.6 | 36.5 |
| 42.0 to 44.6 | 1.1 | 8.6 | 21.2 | 40.3 | 58.6 | 32.2 |
| 44.6 to 47.2 | 0.8 | 5.1 | 14.1 | 23.7 | 36.5 | 19.5 |
| 47.2 to 49.8 | 0.7 | 4.4 | 11.4 | 22.4 | 29.9 | 16.6 |
| 49.8 to 52.5 | 1.1 | 6.6 | 15.4 | 28.2 | 42.7 | 22.4 |
| 52.5 to 55.1 | 1.0 | 6.8 | 17.9 | 32.6 | 49.6 | 25.5 |
| 55.1 to 57.7 | 0.6 | 3.8 | 9.3 | 16.8 | 27.8 | 13.7 |
| 57.7 to 60.3 | 0.5 | 3.6 | 9.8 | 17.5 | 24.9 | 13.2 |
| 60.3 to 62.9 | 0.5 | 5.1 | 13.2 | 25.5 | 38.8 | 19.2 |
| 62.9 to 65.6 | 0.7 | 7.4 | 17.3 | 32.0 | 50.5 | 24.8 |
| 65.6 to 68.2 | 0.9 | 7.5 | 19.6 | 33.4 | 53.5 | 26.2 |
| 68.2 to 70.8 | 1.0 | 7.3 | 18.7 | 33.4 | 52.7 | 25.5 |
| 70.8 to 73.4 | 0.9 | 5.6 | 14.2 | 23.7 | 38.6 | 18.6 |
| 73.4 to 76.1 | 1.0 | 5.7 | 13.8 | 24.7 | 36.9 | 18.3 |
| 76.1 to 78.7 | 0.6 | 3.6 | 9.2 | 17.1 | 26.8 | 12.7 |
| 78.7 to 81.3 | 0.6 | 3.6 | 9.3 | 15.8 | 25.0 | 12.0 |
| 81.3 to 83.9 | 1.0 | 4.1 | 11.3 | 19.1 | 32.9 | 14.9 |
| 83.9 to 86.6 | 0.3 | 1.4 | 3.6 | 7.4 | 11.2 | 5.2 |
| 86.6 to 89.2 | 0.7 | 3.4 | 9.4 | 17.7 | 25.4 | 12.3 |
| 89.2 to 91.8 | 1.1 | 4.0 | 11.6 | 21.2 | 30.8 | 14.9 |
| 91.8 to 94.4 | 1.0 | 3.4 | 8.9 | 18.3 | 26.7 | 12.6 |
| 94.4 to 97.0 | 0.7 | 2.7 | 7.1 | 13.8 | 19.8 | 9.5 |
| 97.0 to 99.7 | 0.1 | 0.2 | 0.4 | 1.0 | 1.5 | 0.7 |
| 102.3 to 104.9 | 0.4 | 1.9 | 4.5 | 8.4 | 11.7 | 5.6 |
| 104.9 to 107.5 | 0.0 | 0.2 | 0.5 | 0.9 | 1.7 | 0.7 |

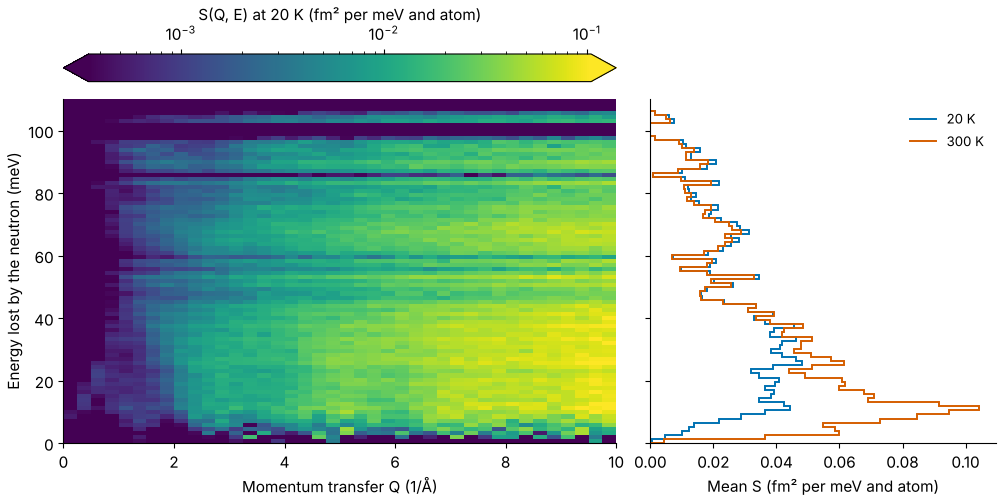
The coherent one-phonon scattering by a powder of F1 at 20 K (left, on a logarithmic scale), and its mean over Q from 2 to 10 1/Å at two temperatures (right). The speckle comes from sampling 100 vectors in each shell of Q.

These are the peaks of the mean spectrum at 20 K. A peak is a bin, 1.31 meV wide, that stands over three combined standard errors above the dip between it and any higher one. The search starts after the first bin that lies wholly above 0.1 THz, and at most the ten highest are listed.

| Energy (meV) | THz | S (fm² per meV and atom) | Standard error of S over ten batches of directions |
| --- | --- | --- | --- |
| 11.1 | 2.70 | 0.0444 | ±0.0009 |
| 20.3 | 4.91 | 0.0410 | ±0.0006 |
| 25.6 | 6.18 | 0.0481 | ±0.0010 |
| 33.4 | 8.09 | 0.0461 | ±0.0012 |
| 37.4 | 9.04 | 0.0456 | ±0.0003 |
| 41.3 | 9.99 | 0.0388 | ±0.0009 |
| 43.9 | 10.62 | 0.0335 | ±0.0007 |
| 53.1 | 12.84 | 0.0344 | ±0.0008 |
| 64.9 | 15.70 | 0.0282 | ±0.0005 |
| 67.5 | 16.33 | 0.0314 | ±0.0008 |

### Limits

The bars cover the sampling alone. Incoherent scattering, absorption, scattering by several phonons and the modes' widths are left out, as is which Q and E an instrument can reach. No separate long-range electric term is added to the phonons, so the splitting of longitudinal from transverse optical modes is missing at Γ and rough near it. The potential has no spins, and magnetic scattering is left out.

## Powder patterns and thermal motion of polymorph F1

DFT here is VASP in r²SCAN+rVV10.

The phonons here are calculated in the learned interatomic potential that was used for the structure search.

A powder pattern is how a laboratory would recognise the phase. The lines' places follow from the cell by Bragg's law, λ = 2d sin θ, and their strengths from the structure factor F = Σ f·exp(−2π² g·U·g)·exp(2πi g·r), summed over the atoms. Here g is the reciprocal vector of length 1/d, r an atom's place, U its tensor of mean square displacements, and f its scattering strength. For X-rays f starts at the atomic number and falls with sin θ/λ, and for neutrons it's a fixed length, which doesn't grow with the atomic number. Both come from standard tables for neutral, natural atoms. The wavelength is set to λ = 1.5406 Å (copper Kα₁) throughout.

Polymorph F1's values are those of ordering F1-1 (P-1, 40 atoms) alone. It stands for 98% of the weight at 300 K, which is its own and that of any other orderings that weren't calculated and are assigned to it. It is periodic, so disorder among the sites isn't included.

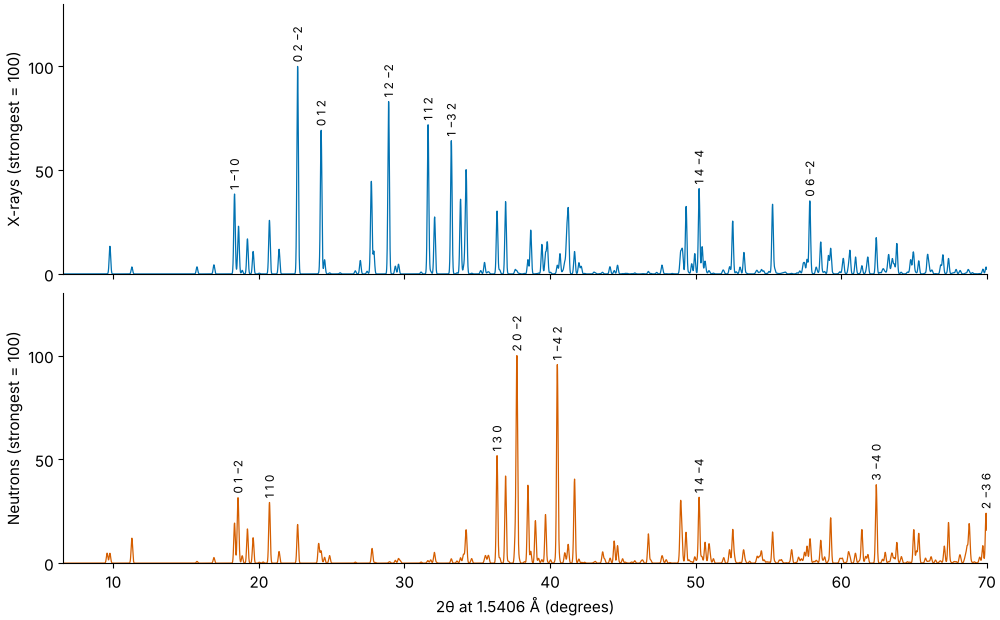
The calculated powder pattern of F1, for X-rays (top) and neutrons (bottom). Lines are given a full width of 0.12°, and some strong peaks are labelled, in the conventional cell of F1, by the reflection that adds the most at their top.

### Polymorph F1

DFT's static cell, in P-1, has a = 5.287, b = 9.595 and c = 9.722 Å, with α = 108.0°, β = 93.3° and γ = 96.7°. The thermal strain comes from the learned potential's phonons in twelve strained cells. To first order it is the elastic compliance times Σ E·γ/V, where E is a mode's energy with its zero-point part, γ its Grüneisen tensor and V the volume. At 300 K that gives 0.26%, 0.25% and 0.45% along a, b and c. The cell then has a = 5.301, b = 9.619 and c = 9.766 Å, with α = 108.2°, β = 93.4° and γ = 96.6°, which is 0.9% larger in volume. The fractional coordinates are left as DFT's.

#### Thermal motion

An atom of mass m has U = Σ E·e·e*/(m·ω²), averaged over the mesh's wave vectors and summed over the branches, where E is a mode's energy with its zero-point part and e the atom's part of its eigenvector. These come from the learned potential's harmonic phonons, on a mesh of 10×6×6. A finite mesh misses a little of the longest waves' motion. At 300 K the distinct sites have the following, in Å², with B = 8π²U for the mean.

| Element and Wyckoff letter | x | y | z | Least U | Middle | Greatest | Mean U | B |
| --- | --- | --- | --- | --- | --- | --- | --- | --- |
| O i | 0.0020 | 0.6365 | 0.7295 | 0.0053 | 0.0068 | 0.0082 | 0.0068 | 0.53 |
| O i | 0.5854 | 0.5060 | 0.2781 | 0.0046 | 0.0051 | 0.0086 | 0.0061 | 0.48 |
| O i | 0.5416 | 0.7834 | 0.7778 | 0.0041 | 0.0055 | 0.0098 | 0.0065 | 0.51 |
| O i | 0.0420 | 0.9457 | 0.8709 | 0.0042 | 0.0044 | 0.0094 | 0.0060 | 0.48 |
| O i | 0.1643 | 0.2638 | 0.4729 | 0.0041 | 0.0061 | 0.0070 | 0.0057 | 0.45 |
| O i | 0.9616 | 0.0468 | 0.6336 | 0.0041 | 0.0047 | 0.0090 | 0.0059 | 0.47 |
| O i | 0.4105 | 0.9190 | 0.5697 | 0.0039 | 0.0044 | 0.0100 | 0.0061 | 0.48 |
| O i | 0.7330 | 0.4409 | 0.5065 | 0.0048 | 0.0053 | 0.0061 | 0.0054 | 0.43 |
| O i | 0.5851 | 0.0779 | 0.9250 | 0.0036 | 0.0044 | 0.0104 | 0.0062 | 0.49 |
| O i | 0.9924 | 0.6414 | 0.2481 | 0.0042 | 0.0048 | 0.0089 | 0.0060 | 0.47 |
| O i | 0.5449 | 0.7826 | 0.2785 | 0.0037 | 0.0050 | 0.0102 | 0.0063 | 0.50 |
| O i | 0.1648 | 0.2541 | 0.9646 | 0.0037 | 0.0061 | 0.0087 | 0.0062 | 0.49 |
| O i | 0.6798 | 0.4178 | 0.9740 | 0.0046 | 0.0047 | 0.0104 | 0.0066 | 0.52 |
| V i | 0.9215 | 0.5279 | 0.3758 | 0.0035 | 0.0042 | 0.0051 | 0.0043 | 0.34 |
| Mn i | 0.6344 | 0.6165 | 0.6443 | 0.0036 | 0.0039 | 0.0058 | 0.0044 | 0.35 |
| Mn i | 0.8138 | 0.1799 | 0.3117 | 0.0043 | 0.0070 | 0.0084 | 0.0066 | 0.52 |
| Mn i | 0.8074 | 0.1970 | 0.8194 | 0.0038 | 0.0060 | 0.0107 | 0.0068 | 0.54 |
| Sb i | 0.2723 | 0.0974 | 0.5336 | 0.0029 | 0.0030 | 0.0036 | 0.0032 | 0.25 |
| Sb i | 0.7237 | 0.9035 | 0.9647 | 0.0030 | 0.0031 | 0.0037 | 0.0033 | 0.26 |
| Sb i | 0.6601 | 0.6079 | 0.1326 | 0.0029 | 0.0036 | 0.0046 | 0.0037 | 0.29 |

| T (K) | Mean U of O | Mean U of V | Mean U of Mn | Mean U of Sb |
| --- | --- | --- | --- | --- |
| 0 | 0.0029 | 0.0014 | 0.0018 | 0.0008 |
| 100 | 0.0034 | 0.0019 | 0.0025 | 0.0014 |
| 200 | 0.0046 | 0.0030 | 0.0042 | 0.0023 |
| 300 | 0.0061 | 0.0043 | 0.0059 | 0.0034 |
| 400 | 0.0077 | 0.0056 | 0.0078 | 0.0044 |
| 600 | 0.0111 | 0.0082 | 0.0115 | 0.0066 |
| 900 | 0.0164 | 0.0122 | 0.0172 | 0.0098 |

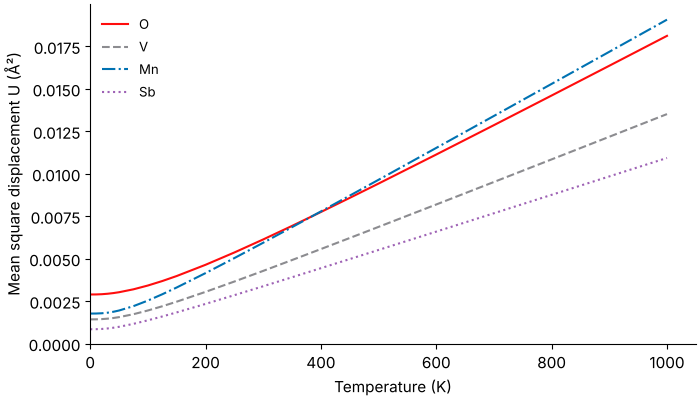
The harmonic mean square displacement along one direction in F1, averaged over directions and over each element's atoms. What remains at 0 K is zero-point motion.

#### The strongest X-ray line, worked through

For 0 2 −2, d = 3.9214 Å, so 2θ = 22.66° and sin θ/λ = 0.1275 per Å. Each element's sum is over its atoms in the calculated cell of 40, and holds their phases and thermal factors.

| Element | f (electrons) | Sum, real part | Imaginary part |
| --- | --- | --- | --- |
| O | 6.84 | 3.404 | 0.000 |
| V | 19.45 | −0.666 | 0.000 |
| Mn | 21.58 | 1.761 | 0.000 |
| Sb | 45.50 | 4.712 | 0.000 |

Adding f times each sum gives |F| = 262.7 electrons. The line's strength is |F|² times the number of equivalent reflections, 2, times the Lorentz and polarisation factor (1 + cos²2θ)/(sin²θ·cos θ) = 48.9. Neutrons have the same form without the factor 1 + cos²2θ.

#### Lines

From 2θ = 3.1° to 70°, 226 distinct reflections reach 1% of the strongest for X-rays or for neutrons. These are the 150 strongest. Reflections that overlap are listed apart.

| h k l | d (Å) | 2θ (°) | Equivalents | X-ray F (electrons) | X-ray strength (strongest = 100) | Neutron F (fm) | Neutron strength (strongest = 100) |
| --- | --- | --- | --- | --- | --- | --- | --- |
| 0 0 1 | 9.2331 | 9.57 | 2 | 2.8 | 0.1 | 8.6 | 4.9 |
| 0 1 0 | 9.0504 | 9.76 | 2 | 40.6 | 13.3 | 8.8 | 4.8 |
| 0 1 −1 | 7.8427 | 11.27 | 2 | 23.6 | 3.4 | 16.1 | 12.2 |
| 0 1 1 | 5.6237 | 15.75 | 2 | 33.3 | 3.4 | 5.9 | 0.9 |
| 1 0 0 | 5.2396 | 16.91 | 2 | 40.7 | 4.4 | 11.4 | 2.7 |
| 1 −1 0 | 4.8379 | 18.32 | 2 | 130.8 | 38.5 | 32.8 | 19.6 |
| 0 1 −2 | 4.7799 | 18.55 | 2 | 39.8 | 3.5 | 37.0 | 24.3 |
| 1 0 −1 | 4.7660 | 18.60 | 2 | 98.0 | 20.9 | 26.0 | 11.9 |
| 0 2 −1 | 4.7034 | 18.85 | 2 | 28.6 | 1.7 | 14.5 | 3.6 |
| 0 0 2 | 4.6166 | 19.21 | 2 | 90.9 | 16.9 | 31.8 | 16.8 |
| 0 2 0 | 4.5252 | 19.60 | 2 | 74.4 | 10.8 | 28.0 | 12.5 |
| 1 1 −1 | 4.2851 | 20.71 | 2 | 70.1 | 8.6 | 20.6 | 6.1 |
| 1 1 0 | 4.2819 | 20.73 | 2 | 100.2 | 17.5 | 40.8 | 23.9 |
| −1 1 1 | 4.1521 | 21.38 | 2 | 85.3 | 11.9 | 20.6 | 5.7 |
| 0 2 −2 | 3.9214 | 22.66 | 2 | 262.7 | 100.0 | 39.7 | 19.0 |
| 1 −2 0 | 3.6900 | 24.10 | 2 | 11.4 | 0.2 | 29.1 | 9.0 |
| 0 1 2 | 3.6639 | 24.27 | 2 | 234.6 | 69.0 | 22.9 | 5.5 |
| 0 2 1 | 3.6291 | 24.51 | 2 | 74.6 | 6.8 | 16.6 | 2.8 |
| 1 1 1 | 3.5786 | 24.86 | 2 | 20.1 | 0.5 | 17.3 | 3.0 |
| 1 0 2 | 3.3039 | 26.96 | 2 | 80.3 | 6.5 | 1.2 | 0.0 |
| −1 2 1 | 3.2207 | 27.68 | 2 | 76.7 | 5.6 | 2.6 | 0.1 |
| −1 1 2 | 3.2150 | 27.72 | 2 | 207.4 | 40.8 | 7.0 | 0.4 |
| 1 2 0 | 3.2095 | 27.77 | 2 | 18.3 | 0.3 | 29.2 | 6.9 |
| 1 −2 2 | 3.1959 | 27.89 | 2 | 107.6 | 10.8 | 4.6 | 0.2 |
| 1 2 −2 | 3.0859 | 28.91 | 2 | 309.4 | 82.9 | 5.4 | 0.2 |
| 0 2 −3 | 3.0384 | 29.37 | 2 | 66.8 | 3.7 | 13.7 | 1.4 |
| 0 3 0 | 3.0168 | 29.59 | 2 | 75.5 | 4.7 | 17.4 | 2.2 |
| 1 1 2 | 2.8274 | 31.62 | 2 | 316.4 | 71.6 | 12.0 | 0.9 |
| 1 2 1 | 2.7918 | 32.03 | 2 | 25.5 | 0.5 | 20.8 | 2.7 |
| 1 −3 0 | 2.7888 | 32.07 | 2 | 197.6 | 27.1 | 21.7 | 2.9 |
| 1 −1 3 | 2.6953 | 33.21 | 2 | 61.8 | 2.5 | 2.1 | 0.0 |
| 1 −3 2 | 2.6951 | 33.22 | 2 | 309.8 | 61.7 | 19.0 | 2.1 |
| −1 2 2 | 2.6461 | 33.85 | 2 | 241.5 | 36.0 | 21.7 | 2.6 |
| 0 3 1 | 2.6293 | 34.07 | 2 | 70.5 | 3.0 | 24.3 | 3.3 |
| 2 0 0 | 2.6198 | 34.20 | 2 | 184.0 | 20.4 | 34.2 | 6.4 |
| 2 −1 0 | 2.6163 | 34.25 | 2 | 231.2 | 32.2 | 43.8 | 10.6 |
| 0 3 −3 | 2.6142 | 34.27 | 2 | 75.5 | 3.4 | 15.5 | 1.3 |
| 1 3 −2 | 2.5270 | 35.50 | 2 | 99.3 | 5.5 | 15.4 | 1.2 |
| −2 1 1 | 2.5218 | 35.57 | 2 | 18.0 | 0.2 | 25.1 | 3.2 |
| 1 3 0 | 2.4691 | 36.36 | 2 | 239.4 | 30.3 | 103.4 | 52.7 |
| 0 1 −4 | 2.4313 | 36.94 | 2 | 261.3 | 34.8 | 94.4 | 42.7 |
| 0 2 −4 | 2.3900 | 37.60 | 2 | 64.9 | 2.1 | 50.4 | 11.8 |
| 2 0 −2 | 2.3830 | 37.72 | 2 | 52.9 | 1.4 | 147.4 | 100.0 |
| 1 −3 3 | 2.3741 | 37.87 | 2 | 25.2 | 0.3 | 22.4 | 2.3 |
| 1 2 2 | 2.3377 | 38.48 | 2 | 121.7 | 6.9 | 92.7 | 38.2 |
| 2 1 −2 | 2.3265 | 38.67 | 2 | 214.1 | 21.1 | 36.2 | 5.8 |
| 0 0 4 | 2.3083 | 38.99 | 2 | 5.4 | 0.0 | 67.0 | 19.5 |
| −2 2 1 | 2.2958 | 39.21 | 2 | 30.7 | 0.4 | 23.4 | 2.4 |
| −2 1 2 | 2.2831 | 39.44 | 2 | 179.5 | 14.2 | 20.0 | 1.7 |
| 2 −1 2 | 2.2693 | 39.69 | 2 | 148.0 | 9.5 | 75.2 | 23.8 |
| 0 4 0 | 2.2626 | 39.81 | 2 | 181.8 | 14.3 | 0.4 | 0.0 |
| 1 −4 2 | 2.2257 | 40.50 | 2 | 99.9 | 4.2 | 154.8 | 97.1 |
| 1 3 1 | 2.2199 | 40.61 | 2 | 33.1 | 0.5 | 26.1 | 2.8 |
| 2 −2 2 | 2.2161 | 40.68 | 2 | 152.6 | 9.6 | 6.7 | 0.2 |
| 1 2 −4 | 2.1991 | 41.01 | 2 | 102.9 | 4.3 | 35.2 | 4.9 |
| 1 −4 0 | 2.1920 | 41.15 | 2 | 207.6 | 17.3 | 13.2 | 0.7 |
| 0 4 −3 | 2.1888 | 41.21 | 2 | 73.0 | 2.1 | 26.1 | 2.7 |
| 2 0 2 | 2.1866 | 41.25 | 2 | 263.4 | 27.7 | 42.4 | 7.0 |
| −1 2 3 | 2.1683 | 41.62 | 2 | 42.0 | 0.7 | 25.8 | 2.6 |
| −1 3 2 | 2.1651 | 41.68 | 2 | 163.8 | 10.5 | 101.9 | 39.9 |
| 1 −2 4 | 2.1506 | 41.98 | 2 | 85.6 | 2.8 | 0.5 | 0.0 |
| 1 −1 4 | 2.1506 | 41.98 | 2 | 79.4 | 2.4 | 22.9 | 2.0 |
| 2 2 −2 | 2.1426 | 42.14 | 2 | 93.8 | 3.3 | 4.8 | 0.1 |
| 1 4 −2 | 2.0734 | 43.62 | 2 | 32.5 | 0.4 | 35.5 | 4.5 |
| 0 4 1 | 2.0507 | 44.13 | 2 | 74.1 | 1.9 | 26.0 | 2.4 |
| 1 −3 4 | 2.0386 | 44.40 | 2 | 4.7 | 0.0 | 38.7 | 5.2 |
| 1 0 4 | 2.0385 | 44.40 | 2 | 69.5 | 1.6 | 40.7 | 5.7 |
| 1 3 −4 | 2.0285 | 44.63 | 2 | 112.1 | 4.2 | 50.1 | 8.6 |
| 1 3 2 | 1.9415 | 46.75 | 2 | 59.9 | 1.1 | 65.1 | 13.3 |
| 0 5 −2 | 1.9058 | 47.68 | 2 | 116.5 | 3.9 | 25.1 | 1.9 |
| 1 −4 4 | 1.8587 | 48.97 | 2 | 121.3 | 4.0 | 44.7 | 5.8 |
| 1 1 4 | 1.8586 | 48.97 | 2 | 136.0 | 5.0 | 87.4 | 22.3 |
| 1 −5 2 | 1.8554 | 49.06 | 2 | 149.9 | 6.1 | 56.7 | 9.3 |
| 2 3 0 | 1.8537 | 49.11 | 2 | 151.3 | 6.2 | 15.7 | 0.7 |
| 0 0 5 | 1.8466 | 49.31 | 2 | 36.4 | 0.4 | 30.5 | 2.7 |
| 2 1 −4 | 1.8454 | 49.34 | 2 | 295.7 | 23.3 | 65.1 | 12.2 |
| 2 −4 0 | 1.8450 | 49.35 | 2 | 184.0 | 9.0 | 12.2 | 0.4 |
| 0 2 4 | 1.8320 | 49.73 | 2 | 134.9 | 4.8 | 13.6 | 0.5 |
| 2 0 −4 | 1.8247 | 49.94 | 2 | 194.1 | 9.8 | 33.1 | 3.1 |
| 1 4 −4 | 1.8147 | 50.24 | 2 | 356.8 | 32.5 | 107.1 | 32.0 |
| 0 4 2 | 1.8146 | 50.24 | 2 | 182.9 | 8.6 | 8.2 | 0.2 |
| −1 2 4 | 1.8076 | 50.45 | 2 | 227.7 | 13.1 | 29.5 | 2.4 |
| −1 4 2 | 1.8012 | 50.64 | 2 | 151.0 | 5.7 | 59.6 | 9.8 |
| 2 2 −4 | 1.7921 | 50.91 | 2 | 75.7 | 1.4 | 55.8 | 8.5 |
| 2 2 2 | 1.7893 | 51.00 | 2 | 34.6 | 0.3 | 33.1 | 3.0 |
| 2 1 3 | 1.7592 | 51.94 | 2 | 66.4 | 1.0 | 30.5 | 2.5 |
| 3 0 0 | 1.7465 | 52.34 | 2 | 116.9 | 3.2 | 44.9 | 5.3 |
| 2 −2 4 | 1.7403 | 52.54 | 2 | 331.8 | 25.4 | 78.8 | 16.1 |
| −2 1 4 | 1.7370 | 52.65 | 2 | 27.6 | 0.2 | 36.9 | 3.5 |
| 2 −1 4 | 1.7249 | 53.05 | 2 | 120.0 | 3.3 | 12.7 | 0.4 |
| 3 −1 1 | 1.7181 | 53.27 | 2 | 71.3 | 1.1 | 40.2 | 4.1 |
| 0 5 −4 | 1.7168 | 53.32 | 2 | 206.7 | 9.5 | 34.7 | 3.0 |
| 3 −2 1 | 1.6904 | 54.22 | 2 | 80.0 | 1.4 | 32.1 | 2.5 |
| 3 0 1 | 1.6856 | 54.39 | 2 | 61.1 | 0.8 | 34.0 | 2.8 |
| 2 3 −4 | 1.6819 | 54.51 | 2 | 62.8 | 0.8 | 46.8 | 5.3 |
| 1 −5 4 | 1.6605 | 55.28 | 2 | 234.2 | 11.3 | 15.1 | 0.5 |
| 1 2 4 | 1.6604 | 55.28 | 2 | 328.9 | 22.2 | 78.5 | 14.7 |
| 3 1 −2 | 1.6563 | 55.43 | 2 | 106.6 | 2.3 | 17.8 | 0.8 |
| 2 −5 2 | 1.6255 | 56.57 | 2 | 18.0 | 0.1 | 39.1 | 3.5 |
| 0 2 −6 | 1.6245 | 56.61 | 2 | 10.4 | 0.0 | 38.1 | 3.3 |
| 3 −3 0 | 1.6126 | 57.07 | 2 | 20.6 | 0.1 | 35.0 | 2.8 |
| 0 3 4 | 1.6018 | 57.49 | 2 | 153.1 | 4.4 | 43.0 | 4.2 |
| 2 −4 4 | 1.5980 | 57.64 | 2 | 90.8 | 1.5 | 37.5 | 3.1 |
| 2 −5 0 | 1.5975 | 57.66 | 2 | 123.0 | 2.8 | 43.3 | 4.2 |
| −1 3 4 | 1.5974 | 57.66 | 2 | 119.6 | 2.7 | 21.8 | 1.1 |
| 0 3 −6 | 1.5933 | 57.82 | 2 | 146.8 | 4.0 | 8.9 | 0.2 |
| −3 2 2 | 1.5930 | 57.84 | 2 | 254.8 | 12.0 | 35.3 | 2.8 |
| 0 6 −2 | 1.5926 | 57.85 | 2 | 316.3 | 18.6 | 49.9 | 5.5 |
| 2 2 3 | 1.5919 | 57.88 | 2 | 79.2 | 1.2 | 42.7 | 4.0 |
| 3 0 2 | 1.5821 | 58.27 | 2 | 128.2 | 3.0 | 23.5 | 1.2 |
| 3 2 −2 | 1.5742 | 58.59 | 2 | 288.3 | 15.0 | 69.1 | 10.4 |
| 3 −3 2 | 1.5614 | 59.12 | 2 | 219.9 | 8.5 | 15.8 | 0.5 |
| 3 2 0 | 1.5577 | 59.27 | 2 | 264.1 | 12.3 | 101.8 | 22.2 |
| 1 3 −6 | 1.5371 | 60.15 | 2 | 189.5 | 6.1 | 1.2 | 0.0 |
| −1 5 2 | 1.5293 | 60.49 | 2 | 108.3 | 2.0 | 40.8 | 3.5 |
| 0 5 2 | 1.5269 | 60.60 | 2 | 253.7 | 10.8 | 36.4 | 2.7 |
| 1 0 −6 | 1.5181 | 60.98 | 2 | 220.3 | 8.0 | 41.7 | 3.6 |
| 0 6 0 | 1.5084 | 61.42 | 2 | 148.6 | 3.6 | 85.0 | 14.7 |
| 0 6 −4 | 1.5027 | 61.68 | 2 | 38.5 | 0.2 | 39.3 | 3.1 |
| 3 1 2 | 1.4993 | 61.83 | 2 | 218.0 | 7.6 | 45.7 | 4.2 |
| 3 −4 0 | 1.4870 | 62.40 | 2 | 316.2 | 15.7 | 129.8 | 33.4 |
| −3 3 2 | 1.4862 | 62.44 | 2 | 117.5 | 2.2 | 54.6 | 5.9 |
| 1 −6 4 | 1.4738 | 63.02 | 2 | 49.7 | 0.4 | 40.0 | 3.1 |
| 3 −4 2 | 1.4704 | 63.19 | 2 | 138.1 | 2.9 | 6.8 | 0.1 |
| 2 5 −2 | 1.4687 | 63.27 | 2 | 234.8 | 8.4 | 19.4 | 0.7 |
| −2 3 4 | 1.4634 | 63.52 | 2 | 184.5 | 5.1 | 13.0 | 0.3 |
| 1 4 −6 | 1.4609 | 63.64 | 2 | 173.5 | 4.5 | 36.1 | 2.5 |
| 1 −4 6 | 1.4573 | 63.82 | 2 | 313.1 | 14.6 | 72.2 | 10.0 |
| 1 0 6 | 1.4381 | 64.77 | 2 | 215.0 | 6.7 | 11.2 | 0.2 |
| 2 −6 2 | 1.4350 | 64.93 | 2 | 216.3 | 6.7 | 18.2 | 0.6 |
| −1 1 6 | 1.4340 | 64.98 | 2 | 190.9 | 5.2 | 89.3 | 14.9 |
| 3 2 −4 | 1.4304 | 65.17 | 2 | 13.6 | 0.0 | 54.6 | 5.6 |
| 2 3 3 | 1.4278 | 65.30 | 2 | 62.5 | 0.6 | 39.6 | 2.9 |
| 3 3 0 | 1.4273 | 65.33 | 2 | 197.5 | 5.5 | 71.1 | 9.4 |
| −3 1 4 | 1.4269 | 65.34 | 2 | 39.0 | 0.2 | 37.7 | 2.6 |
| −2 5 2 | 1.4156 | 65.93 | 2 | 234.4 | 7.6 | 12.7 | 0.3 |
| 2 2 4 | 1.4137 | 66.03 | 2 | 151.3 | 3.2 | 19.6 | 0.7 |
| −1 4 4 | 1.4111 | 66.17 | 2 | 60.4 | 0.5 | 37.4 | 2.5 |
| 2 5 −4 | 1.3989 | 66.82 | 2 | 137.3 | 2.5 | 18.2 | 0.6 |
| 2 4 2 | 1.3959 | 66.99 | 2 | 261.1 | 9.2 | 12.5 | 0.3 |
| 3 2 2 | 1.3941 | 67.08 | 2 | 27.4 | 0.1 | 61.9 | 6.8 |
| 2 0 −6 | 1.3889 | 67.37 | 2 | 233.2 | 7.2 | 105.6 | 19.8 |
| 1 −5 6 | 1.3752 | 68.13 | 2 | 2.9 | 0.0 | 37.1 | 2.4 |
| 2 −5 5 | 1.3680 | 68.54 | 2 | 54.3 | 0.4 | 42.8 | 3.2 |
| −3 4 2 | 1.3661 | 68.65 | 2 | 33.2 | 0.1 | 66.3 | 7.6 |
| 0 7 −2 | 1.3638 | 68.78 | 2 | 51.7 | 0.3 | 89.8 | 13.9 |
| 1 5 −6 | 1.3630 | 68.82 | 2 | 47.6 | 0.3 | 62.2 | 6.7 |
| 1 1 6 | 1.3512 | 69.51 | 2 | 36.6 | 0.2 | 40.2 | 2.8 |
| 2 −2 6 | 1.3477 | 69.72 | 2 | 10.3 | 0.0 | 66.8 | 7.6 |
| 2 −3 6 | 1.3438 | 69.95 | 2 | 164.6 | 3.3 | 119.5 | 24.1 |

### Limits

Texture, absorption, anomalous scattering and diffuse scattering are left out. Each ordering is periodic, so lines that come only from its order would be weaker, broader or absent in a disordered sample. The neutron pattern is the nuclei's alone, with no magnetic lines. No separate long-range electric term is added to the phonons, so the splitting of longitudinal from transverse optical modes is missing at Γ and rough near it. Fluorescence from Mn would raise the background at this wavelength (copper Kα₁).

## Local structure and the atoms' vibrations of polymorph F1

The phonons here are calculated in the learned interatomic potential that was used for the structure search.

Total scattering and X-ray absorption fine structure see distances between atoms, blurred by vibration. Neighbours tend to move together, so the blur is less than their separate motions would give. For two atoms joined by the unit vector d, the mean square relative displacement is σ² = d·U₁·d + d·U₂·d − 2⟨(d·u₁)(d·u₂)⟩, where U is an atom's own mean square displacement and the last term is summed over all the phonons with their phases.

Polymorph F1's values are those of ordering F1-1 (P-1, 40 atoms) alone. It stands for 98% of the weight at 300 K, which is its own and that of any other orderings that weren't calculated and are assigned to it. It is periodic, so disorder among the sites isn't included.

### Polymorph F1

The phonons are the learned potential's, from a supercell of 3520 atoms and a mesh of 10×6×6 wave vectors. Distances are those of its static structure, with no thermal expansion.

#### Near contacts

Each row is a set of contacts that symmetry makes equal, in the first shell of its two elements. Two elements are listed if their shortest distance is within 1.25 times the larger of their nearest-neighbour distances. A shell ends at the widest gap in their distances that begins within 1.35 times the shortest. σ² is in Å². The last column is the share of the two atoms' separate motion at 300 K that their moving together removes.

| Pair | Length (Å) | In the primitive cell | σ² at 20 K | σ² at 100 K | σ² at 200 K | σ² at 300 K | σ² at 450 K | σ² at 600 K | Correlation |
| --- | --- | --- | --- | --- | --- | --- | --- | --- | --- |
| V–O | 1.689 | 2 | 0.0018 | 0.0018 | 0.0018 | 0.0019 | 0.0022 | 0.0026 | 82% |
| V–O | 1.891 | 2 | 0.0023 | 0.0023 | 0.0024 | 0.0027 | 0.0033 | 0.0040 | 65% |
| V–O | 1.900 | 2 | 0.0026 | 0.0026 | 0.0028 | 0.0032 | 0.0040 | 0.0050 | 65% |
| V–O | 2.008 | 2 | 0.0029 | 0.0030 | 0.0033 | 0.0039 | 0.0051 | 0.0064 | 54% |
| V–O | 2.094 | 2 | 0.0036 | 0.0038 | 0.0045 | 0.0057 | 0.0077 | 0.0098 | 43% |
| V–O | 2.221 | 2 | 0.0043 | 0.0049 | 0.0065 | 0.0086 | 0.0121 | 0.0157 | 19% |
| Mn–O | 1.862 | 2 | 0.0022 | 0.0022 | 0.0024 | 0.0026 | 0.0032 | 0.0039 | 68% |
| Mn–O | 1.922 | 2 | 0.0028 | 0.0028 | 0.0031 | 0.0036 | 0.0046 | 0.0057 | 60% |
| Mn–O | 1.940 | 2 | 0.0026 | 0.0027 | 0.0032 | 0.0038 | 0.0050 | 0.0062 | 56% |
| Mn–O | 2.061 | 2 | 0.0038 | 0.0039 | 0.0047 | 0.0060 | 0.0081 | 0.0104 | 49% |
| Mn–O | 2.062 | 2 | 0.0027 | 0.0028 | 0.0033 | 0.0040 | 0.0052 | 0.0066 | 53% |
| Mn–O | 2.066 | 2 | 0.0029 | 0.0030 | 0.0036 | 0.0044 | 0.0059 | 0.0075 | 59% |
| Mn–O | 2.067 | 2 | 0.0027 | 0.0028 | 0.0032 | 0.0039 | 0.0050 | 0.0063 | 50% |
| Mn–O | 2.075 | 2 | 0.0028 | 0.0029 | 0.0034 | 0.0041 | 0.0054 | 0.0069 | 53% |
| Mn–O | 2.092 | 2 | 0.0038 | 0.0042 | 0.0053 | 0.0069 | 0.0095 | 0.0123 | 32% |
| Mn–O | 2.133 | 2 | 0.0032 | 0.0034 | 0.0041 | 0.0051 | 0.0068 | 0.0087 | 52% |
| Mn–O | 2.143 | 2 | 0.0040 | 0.0041 | 0.0051 | 0.0065 | 0.0089 | 0.0115 | 50% |
| Mn–O | 2.160 | 2 | 0.0037 | 0.0040 | 0.0051 | 0.0066 | 0.0091 | 0.0117 | 49% |
| Mn–O | 2.191 | 2 | 0.0039 | 0.0046 | 0.0064 | 0.0085 | 0.0120 | 0.0156 | 41% |
| Mn–O | 2.208 | 2 | 0.0040 | 0.0043 | 0.0054 | 0.0070 | 0.0097 | 0.0125 | 44% |
| Mn–O | 2.271 | 2 | 0.0047 | 0.0052 | 0.0070 | 0.0094 | 0.0132 | 0.0172 | 29% |
| Mn–O | 2.272 | 2 | 0.0044 | 0.0050 | 0.0067 | 0.0088 | 0.0124 | 0.0162 | 20% |
| Mn–O | 2.441 | 2 | 0.0049 | 0.0065 | 0.0101 | 0.0140 | 0.0203 | 0.0266 | 7% |
| Sb–O | 1.934 | 2 | 0.0019 | 0.0019 | 0.0020 | 0.0022 | 0.0026 | 0.0031 | 72% |
| Sb–O | 1.938 | 2 | 0.0020 | 0.0020 | 0.0020 | 0.0022 | 0.0027 | 0.0033 | 73% |
| Sb–O | 1.944 | 2 | 0.0019 | 0.0019 | 0.0020 | 0.0022 | 0.0027 | 0.0032 | 73% |
| Sb–O | 1.946 | 2 | 0.0019 | 0.0019 | 0.0020 | 0.0022 | 0.0026 | 0.0032 | 68% |
| Sb–O | 1.960 | 2 | 0.0019 | 0.0020 | 0.0021 | 0.0023 | 0.0028 | 0.0034 | 67% |
| Sb–O | 1.976 | 2 | 0.0020 | 0.0020 | 0.0022 | 0.0024 | 0.0030 | 0.0037 | 68% |
| Sb–O | 1.976 | 2 | 0.0020 | 0.0020 | 0.0021 | 0.0024 | 0.0030 | 0.0036 | 68% |
| Sb–O | 1.981 | 2 | 0.0022 | 0.0022 | 0.0024 | 0.0027 | 0.0033 | 0.0041 | 62% |
| Sb–O | 1.994 | 2 | 0.0022 | 0.0022 | 0.0024 | 0.0028 | 0.0036 | 0.0045 | 66% |
| Sb–O | 1.994 | 2 | 0.0020 | 0.0021 | 0.0023 | 0.0026 | 0.0032 | 0.0039 | 68% |
| Sb–O | 1.995 | 2 | 0.0022 | 0.0022 | 0.0024 | 0.0027 | 0.0034 | 0.0042 | 67% |
| Sb–O | 2.000 | 2 | 0.0021 | 0.0022 | 0.0024 | 0.0027 | 0.0034 | 0.0041 | 64% |
| Sb–O | 2.005 | 2 | 0.0022 | 0.0022 | 0.0024 | 0.0027 | 0.0034 | 0.0042 | 63% |
| Sb–O | 2.013 | 2 | 0.0022 | 0.0022 | 0.0024 | 0.0028 | 0.0036 | 0.0045 | 66% |
| Sb–O | 2.018 | 2 | 0.0022 | 0.0023 | 0.0025 | 0.0028 | 0.0036 | 0.0044 | 64% |
| Sb–O | 2.018 | 2 | 0.0022 | 0.0022 | 0.0024 | 0.0027 | 0.0035 | 0.0043 | 62% |
| Sb–O | 2.023 | 2 | 0.0023 | 0.0024 | 0.0026 | 0.0030 | 0.0038 | 0.0047 | 64% |
| Sb–O | 2.042 | 2 | 0.0024 | 0.0024 | 0.0026 | 0.0030 | 0.0039 | 0.0048 | 57% |

Where a shell is narrow, a measurement sees its thermal σ² and the static variance of its lengths added together. By kind, and split at any gap of over 0.2 Å, these are:

| Pair | Contacts in the primitive cell | Mean length (Å) | Static variance (Å²) | Thermal σ² at 20 K (Å²) | At 300 K | Range of lengths (Å) | Range of σ² at 300 K |
| --- | --- | --- | --- | --- | --- | --- | --- |
| V–O from 1.69 Å | 2 | 1.689 | 0.0000 | 0.0018 | 0.0019 | 1.689 to 1.689 | 0.0019 to 0.0019 |
| V–O from 1.89 Å | 10 | 2.023 | 0.0154 | 0.0032 | 0.0048 | 1.891 to 2.221 | 0.0027 to 0.0086 |
| Mn–O | 34 | 2.116 | 0.0187 | 0.0035 | 0.0062 | 1.862 to 2.441 | 0.0026 to 0.0140 |
| Sb–O | 36 | 1.987 | 0.0010 | 0.0021 | 0.0026 | 1.934 to 2.042 | 0.0022 to 0.0030 |

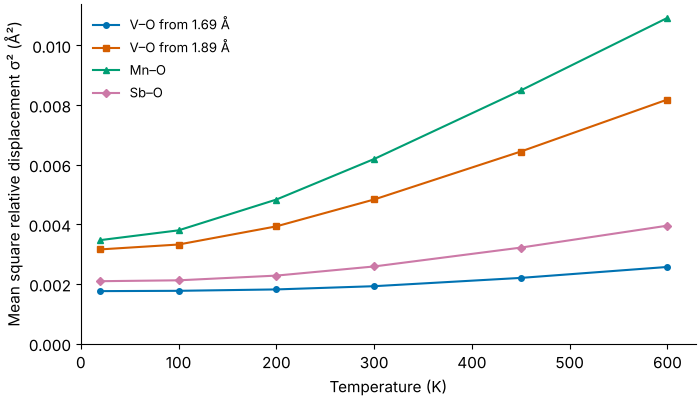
The mean σ² of each kind of near contact in F1. A stiff bond has a small value that rises slowly.

#### Pair distribution

Every pair within 13.5 Å adds a Gaussian of variance σ² at its distance. With ρᵢⱼ(r) the pairs of two elements per Å and per atom, each counted from both of its atoms, ρ the atoms per Å³ and w an element's weight, G(r) = Σ wᵢ·wⱼ·ρᵢⱼ(r)/(⟨w⟩²·r) − 4πr·ρ. Here ρ = 1/11.556. For X-rays w is taken as the atomic number, and for neutrons it is the natural element's scattering length in pymatgen's table. That length is negative for Mn and V, whose pairs with the other elements give negative peaks. At 300 K, in 1/Å²:

| r (Å) | X-rays | neutrons |
| --- | --- | --- |
| 1.20 | −1.30 | −1.30 |
| 1.30 | −1.41 | −1.41 |
| 1.40 | −1.52 | −1.52 |
| 1.50 | −1.63 | −1.63 |
| 1.60 | −1.70 | −1.75 |
| 1.70 | −1.54 | −1.92 |
| 1.80 | −1.63 | −2.31 |
| 1.90 | 2.06 | 1.06 |
| 2.00 | 6.58 | 7.07 |
| 2.10 | 0.77 | −3.65 |
| 2.20 | −1.24 | −4.45 |
| 2.30 | −1.95 | −3.47 |
| 2.40 | −2.32 | −2.23 |
| 2.50 | −2.39 | −0.81 |
| 2.60 | −2.36 | 0.45 |
| 2.70 | −1.99 | 4.52 |
| 2.80 | −1.68 | 6.98 |
| 2.90 | −0.95 | 5.60 |
| 3.00 | 0.31 | 3.16 |
| 3.10 | 1.46 | 0.93 |
| 3.20 | 1.96 | 0.32 |
| 3.30 | −1.32 | −1.01 |
| 3.40 | −0.08 | −2.88 |
| 3.50 | 2.39 | −3.44 |
| 3.60 | 3.66 | −2.56 |
| 3.70 | 4.87 | −1.60 |
| 3.80 | 2.03 | −1.29 |
| 3.90 | −0.71 | 0.29 |
| 4.00 | −2.46 | −0.26 |
| 4.10 | −2.33 | −1.87 |
| 4.20 | −2.18 | −2.59 |
| 4.30 | −1.78 | −2.65 |
| 4.40 | −0.94 | −2.32 |
| 4.50 | −0.65 | −1.84 |
| 4.60 | −0.42 | −0.38 |
| 4.70 | −0.21 | 0.64 |
| 4.80 | 1.02 | 1.14 |
| 4.90 | 2.27 | 2.03 |
| 5.00 | 0.21 | 2.33 |
| 5.10 | −0.65 | 2.56 |
| 5.20 | 1.35 | 2.98 |
| 5.30 | 0.68 | 2.50 |
| 5.40 | −1.88 | 1.93 |
| 5.50 | −0.80 | 2.03 |
| 5.60 | 1.60 | 1.89 |
| 5.70 | 1.04 | 1.54 |
| 5.80 | 0.07 | 0.41 |
| 5.90 | −0.79 | −0.93 |
| 6.00 | −0.54 | −1.49 |
| 6.10 | 0.17 | −0.96 |
| 6.20 | 1.50 | −0.36 |
| 6.30 | 2.30 | −0.77 |
| 6.40 | 2.12 | −1.18 |
| 6.50 | 1.29 | −1.63 |
| 6.60 | −0.58 | −2.53 |
| 6.70 | −2.46 | −2.76 |
| 6.80 | −3.24 | −1.88 |
| 6.90 | −2.06 | −0.30 |
| 7.00 | 0.02 | 0.30 |
| 7.10 | −0.50 | −1.13 |
| 7.20 | −1.40 | −1.35 |
| 7.30 | −0.66 | 0.62 |
| 7.40 | 1.45 | 2.70 |
| 7.50 | 2.37 | 2.69 |
| 7.60 | 0.93 | 1.93 |
| 7.70 | −0.43 | 1.98 |
| 7.80 | −0.90 | 2.10 |
| 7.90 | 0.08 | 1.20 |
| 8.00 | 1.94 | 0.70 |

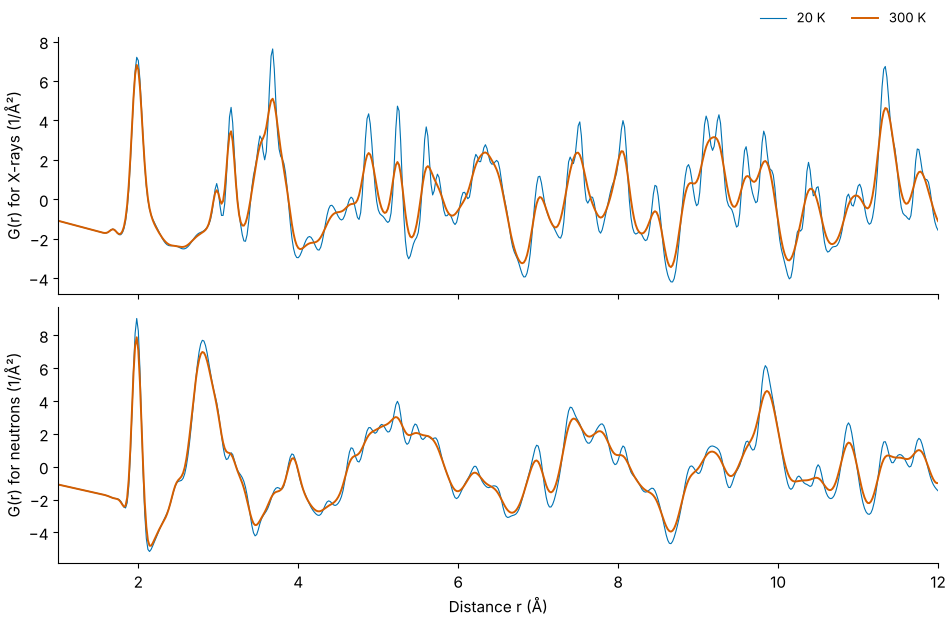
The reduced pair distribution function of F1 at 20 and 300 K, weighted for X-rays and for neutrons. The peaks' widths come from harmonic vibration alone, with no instrument's blur.

#### Kinetic energies and isotopes

An atom's kinetic energy K is half of its share of every mode's energy, and its mean force constant is its mass times its mean square angular frequency. K exceeds the classical 3kT/2 by an amount that, when hot, goes as the force constant over the mass, so among one element's sites the stiffest draws the heavy isotopes most. Modes too soft to count elsewhere are given their classical energy here. For a nominal isotope one unit heavier than the element's mean mass m, whether or not it has one, ln β = (K/kT − 3/2)/(m + 1), to first order in the mass. For the first site below at 300 K that is (55.884/25.852 − 1.5)/(16.00 + 1) = 38.92×10⁻³. Between two phases at equilibrium the difference of their 1000 ln β is the vibrational part of the fractionation, per thousand. In the heaviest elements the nucleus's size matters more.

| Element | Atoms | Nearest neighbour (Å) | K at 20 K (meV) | K at 300 K | K at 600 K | Force constant (N/m) | 1000 ln β at 300 K | At 600 K |
| --- | --- | --- | --- | --- | --- | --- | --- | --- |
| O | 2 | 1.689 | 43.013 | 55.884 | 87.123 | 254 | 38.92 | 10.89 |
| O | 2 | 1.900 | 44.906 | 56.382 | 87.203 | 254 | 40.06 | 10.98 |
| O | 2 | 1.862 | 44.015 | 56.137 | 87.126 | 252 | 39.50 | 10.89 |
| O | 2 | 2.000 | 45.439 | 56.694 | 87.370 | 258 | 40.77 | 11.17 |
| O | 2 | 1.981 | 39.662 | 52.474 | 84.902 | 191 | 31.17 | 8.36 |
| O | 2 | 2.005 | 43.884 | 55.439 | 86.605 | 237 | 37.91 | 10.30 |
| O | 2 | 1.976 | 44.912 | 56.533 | 87.307 | 256 | 40.40 | 11.09 |
| O | 2 | 1.922 | 41.665 | 53.469 | 85.414 | 204 | 33.43 | 8.94 |
| O | 2 | 1.976 | 45.757 | 57.124 | 87.648 | 266 | 41.75 | 11.48 |
| O | 2 | 1.891 | 46.501 | 57.594 | 87.922 | 273 | 42.82 | 11.79 |
| O | 2 | 1.946 | 45.469 | 56.979 | 87.586 | 264 | 41.42 | 11.41 |
| O | 2 | 1.960 | 42.730 | 54.945 | 86.398 | 232 | 36.79 | 10.06 |
| O | 2 | 1.944 | 44.017 | 55.928 | 86.933 | 246 | 39.02 | 10.67 |
| V | 2 | 1.689 | 31.413 | 49.003 | 83.120 | 465 | 7.61 | 2.07 |
| Mn | 2 | 1.862 | 25.619 | 45.409 | 81.049 | 310 | 4.59 | 1.21 |
| Mn | 2 | 2.062 | 17.972 | 42.034 | 79.232 | 148 | 2.25 | 0.58 |
| Mn | 2 | 2.067 | 18.558 | 42.280 | 79.360 | 159 | 2.42 | 0.62 |
| Sb | 2 | 1.946 | 22.257 | 44.188 | 80.406 | 561 | 1.70 | 0.45 |
| Sb | 2 | 1.934 | 22.573 | 44.387 | 80.518 | 584 | 1.77 | 0.47 |
| Sb | 2 | 1.938 | 22.136 | 44.448 | 80.566 | 594 | 1.79 | 0.47 |

### Limits

The motion is harmonic, so the peaks are symmetric. These values have no error bar of their own. The potential has no spins, so magnetic order, its heat capacity and its coupling to the lattice are left out. No separate long-range electric term is added to the phonons, so the splitting of longitudinal from transverse optical modes is missing at Γ and rough near it.

